# Simulated properties of Fr5Hg, polymorph S5

Fr5Hg is treated as an alloy, with no charges. A structure search gave the polymorphs and their orderings their names. PET-MAD and PET-OMat are open learned potentials, and are named wherever they're used. These logs supplement a report on the compound, whose other calculations supply the inputs that aren't derived here.

S5, an ordered state, as partly relaxed in r²SCAN+rVV10 with no U, in fractional coordinates:
P1; a 5.176, b 19.412, c 46.789, α 78.1, β 88.5, γ 89.1
Fr 0.401 0.475 0.003
Fr 0.139 0.226 0.997
Fr 0.339 0.880 0.904
Fr 0.089 0.629 0.905
Fr 0.779 0.787 0.805
Fr 0.036 0.039 0.801
Fr 0.222 0.697 0.704
Fr 0.466 0.946 0.703
Fr 0.161 0.107 0.602
Fr 0.902 0.857 0.603
Fr 0.587 0.005 0.505
Fr 0.390 0.757 0.506
Fr 0.044 0.922 0.404
Fr 0.251 0.173 0.405
Fr 0.496 0.347 0.300
Fr 0.984 0.109 0.300
Fr 0.027 0.151 0.196
Fr 0.493 0.410 0.196
Fr 0.484 0.067 0.099
Fr 0.722 0.311 0.097
Fr 0.907 0.980 0.000
Fr 0.669 0.726 0.006
Fr 0.847 0.381 0.901
Fr 0.587 0.131 0.899
Fr 0.293 0.290 0.800
Fr 0.533 0.537 0.804
Fr 0.731 0.199 0.701
Fr 0.972 0.446 0.703
Fr 0.652 0.604 0.603
Fr 0.419 0.357 0.601
Fr 0.125 0.506 0.499
Fr 0.841 0.256 0.504
Fr 0.482 0.426 0.404
Fr 0.780 0.675 0.408
Fr 0.475 0.852 0.307
Fr 0.981 0.582 0.307
Fr 0.994 0.649 0.203
Fr 0.506 0.886 0.205
Fr 0.001 0.560 0.101
Fr 0.271 0.818 0.099
Hg 0.995 0.957 0.253
Hg 0.497 0.044 0.249
Hg 0.505 0.211 0.246
Hg 0.002 0.295 0.246
Hg 0.993 0.455 0.250
Hg 0.491 0.537 0.253
Hg 0.479 0.698 0.259
Hg 0.977 0.783 0.259
Fr has 4 to 9 neighbours at 3.79–5.19 Å; Hg has 7 or 8 neighbours at 3.04–4.14 Å (uncounted ones from 3.08).

A calculation below may use another cell or other axes, or relax the structure again.

## Thermal expansion and heat capacity of polymorph S5

The potential here is PET-MAD (pet-mad-s v1.6.0), an open one that learned r²SCAN and covers these elements. It has no spin–orbit coupling, and no bar covers that. Fr is given a mass of 223.02, and the heat and damage of radioactive decay are left out.

### Polymorph S5

The structure (P1, 48 atoms) was taken from DFT and relaxed again in PET-MAD, since phonons need a structure at rest in the forces that are used. Its volume went from 95.779 to 106.635 Å³ per atom, a change of 11.3%, and the furthest that an atom moved within the cell was 0.653 Å. The conventional cell is then a = 5.327, b = 20.157 and c = 48.397 Å, with α = 80.3°, β = 87.7° and γ = 89.3°.

The force constants come from moving each of the 48 atoms of the primitive cell by ±0.02 Å along three axes, in a supercell of 192 atoms whose shortest repeat is 21.3 Å. On a mesh of 22×6×2 wave vectors, which avoids Γ, the frequencies reach 2.38 THz and average 1.20 THz. As interpolated, the lowest is imaginary, at 0.17i THz, and the 0.26% of the modes that are imaginary or under 0.1 THz are left out of every sum.

The softest interpolated modes were calculated again in supercells that hold their wave vectors, which are given in the conventional cell's reciprocal axes.

| q | Atoms in the supercell | Lowest mode as interpolated (THz) | Calculated directly (THz) |
| --- | --- | --- | --- |
| (−1/3, −1/12, −1/4) | 576 | 0.17i | 0.44 |
| (1/2, 1/2, 1/2) | 96 | 0.10i | 0.49 |
| (1/3, 0, 1/3) | 144 | 0.15i | 0.43 |

The harmonic modes give the following.

| T (K) | Heat capacity at a fixed cell (J/(K mol of atoms)) | Vibrational entropy (J/(K mol of atoms)) |
| --- | --- | --- |
| 50 | 21.99 | 25.64 |
| 100 | 24.09 | 41.76 |
| 150 | 24.52 | 51.62 |
| 200 | 24.68 | 58.70 |
| 250 | 24.75 | 64.22 |
| 300 | 24.79 | 68.73 |
| 350 | 24.81 | 72.55 |
| 400 | 24.83 | 75.87 |
| 450 | 24.84 | 78.79 |
| 500 | 24.85 | 81.41 |
| 600 | 24.86 | 85.94 |
| 700 | 24.86 | 89.77 |
| 800 | 24.87 | 93.09 |
| 900 | 24.87 | 96.02 |
| 1000 | 24.87 | 98.64 |

As a test, six supercells were drawn from the harmonic phonons' own distribution of displacements, with zero-point motion. This is the rms force that the harmonic constants miss in them, as a share of the whole, at the first of 100, 300 and 600 K where it passes 40%. A large share need not shift an element's mean frequency much.

| T (K) | All atoms of S5 | Hg | Fr |
| --- | --- | --- | --- |
| 100 | 52% | 56% | 51% |

Polymorph S5's thermal expansion couldn't be calculated. To first order, warming to 300 K would strain it by 0.0% in the mean and 9.4% along one direction, and that theory is used only up to 1.7% and 3%. On the 22×6×2 mesh that gives the expansion, which can miss softer modes between its points, its lowest interpolated branch reaches 0.17i THz, and so soft a branch can make the strains from warming far too large. For these phonons DFT's structure of S5 was relaxed afresh in PET-MAD, which changed it by 11.3% in volume and up to 0.65 Å in an atom's place. The phonons are those of the result, which can differ from the search's structure too. With the force constants interpolated between the supercell's own wave vectors, S5 has imaginary modes down to 0.18i THz, which are left out of any sum that meets them. At q = (−1/3, −1/12, −1/4) in the conventional cell's reciprocal axes, interpolation gives 0.17i THz, and a supercell that holds that wave vector gives 0.44 THz. So that mode is an artefact of the interpolation. In S5 52% of the rms force at 100 K isn't harmonic, so its values at that temperature and above are rough. Values above room temperature assume that the phase survives. The electrons' heat capacity is left out.

## Thermal conductivity of the lattice of polymorph S5

The potential here is PET-MAD (pet-mad-s v1.6.0), an open one that learned r²SCAN and covers these elements. It has no spin–orbit coupling, and no bar covers that. Fr is given a mass of 223.02, and the heat and damage of radioactive decay are left out.

Phonons carry heat in two ways. Each mode travels as a particle until it is scattered, which gives κ = Σ c·v·v·τ/V from its heat capacity c, group velocity v and lifetime τ. Where branches lie closer together than their widths, heat also passes between them like a wave. That second part, the coherence, comes from the terms of the Green–Kubo formula that join two different branches at one wave vector, each weighted by a Lorentzian of their difference in frequency with the sum of their widths. It is negligible in simple crystals, but its share grows with temperature, and it can dominate in large or soft cells. Both need the modes' widths, and so the cubic part of the energy.

### Polymorph S5

The structure (48 atoms in the primitive cell) is at rest in the potential, and its harmonic constants come from a supercell of 192 atoms.

#### How anharmonic it is

Six supercells were drawn at each temperature from the harmonic phonons' own distribution of displacements, with zero-point motion and without modes under 0.3 THz. The measure is the rms of the force that the harmonic constants miss, over the rms of the whole force. Perturbation theory is taken here to be rough where that passes 0.4.

| T (K) | All atoms | Hg | Fr |
| --- | --- | --- | --- |
| 100 | 0.523 | 0.564 | 0.508 |
| 300 | 0.898 | 0.717 | 1.063 |
| 600 | 1.000 | 1.000 | 1.324 |

#### Third-order force constants

Each atom of the primitive cell was moved by ±0.03 Å along each axis, together with each atom within 6.90 Å of it, in a supercell of 144 atoms. That took 30,096 supercells. From the force F on a third atom, Φ = −[F(+,+) − F(+,−) − F(−,+) + F(−,−)]/(4h²), where h is the step. The constants were kept for the 8,202 ordered sets of three atoms, the first in the primitive cell, that all lie within that range of one another. They should not depend on the order of the three, and averaging over the orders changed them by 1.90%. They should also sum to zero over any one atom, since moving the whole crystal costs nothing. The cut-off breaks that rule slightly, and restoring it changed them by 15.41%.

#### Widths

A mode decays into two others, or merges with one, at a rate given by the golden rule, and its width is that rate over 2π. The sum runs over a mesh of 117 wave vectors, of which 59 are distinct, with tetrahedra for the conservation of energy. Natural isotopes add a width that doesn't depend on temperature. Widths here are full widths in THz, and a lifetime is τ = 1/(2π × width). These are the optical modes at Γ. The rule fails for a mode that is wider than its frequency, and overstates the isotopes' width in a flat branch.

| Mode | THz | Width at 100 K | 300 K | 600 K | From isotopes | Lifetime at 300 K (ps) |
| --- | --- | --- | --- | --- | --- | --- |
| 4 | 0.13 | 0.1137 | overdamped | overdamped | 0.0000 | overdamped |
| 5 | 0.18 | 0.1175 | overdamped | overdamped | 0.0000 | overdamped |
| 6 | 0.25 | 0.0799 | 0.2422 | overdamped | 0.0000 | 0.657 |
| 7 | 0.28 | 0.0810 | 0.2450 | overdamped | 0.0000 | 0.650 |
| 8 | 0.31 | 0.1993 | overdamped | overdamped | 0.0000 | overdamped |
| 9 | 0.31 | 0.1530 | overdamped | overdamped | 0.0000 | overdamped |
| 10 | 0.33 | 0.1013 | 0.3069 | overdamped | 0.0000 | 0.519 |
| 11 | 0.37 | 0.1205 | 0.3653 | overdamped | 0.0000 | 0.436 |
| 12 | 0.37 | 0.0979 | 0.2966 | overdamped | 0.0000 | 0.537 |
| 13 | 0.39 | 0.0637 | 0.1933 | overdamped | 0.0000 | 0.824 |
| 14 | 0.40 | 0.0990 | 0.3006 | overdamped | 0.0000 | 0.529 |
| 15 | 0.40 | 0.1575 | overdamped | overdamped | 0.0000 | overdamped |
| 16 | 0.43 | 0.1305 | 0.3956 | overdamped | 0.0000 | 0.402 |
| 17 | 0.44 | 0.1773 | overdamped | overdamped | 0.0000 | overdamped |
| 18 | 0.45 | 0.1713 | overdamped | overdamped | 0.0000 | overdamped |
| 19 | 0.45 | 0.2293 | overdamped | overdamped | 0.0000 | overdamped |
| 20 | 0.46 | 0.1708 | overdamped | overdamped | 0.0000 | overdamped |
| 21 | 0.48 | 0.0991 | 0.3006 | overdamped | 0.0000 | 0.529 |
| 22 | 0.49 | 0.1469 | 0.4453 | overdamped | 0.0000 | 0.357 |
| 23 | 0.50 | 0.0940 | 0.2855 | overdamped | 0.0000 | 0.557 |
| 24 | 0.50 | 0.1509 | 0.4576 | overdamped | 0.0000 | 0.348 |
| 25 | 0.51 | 0.1099 | 0.3329 | overdamped | 0.0000 | 0.478 |
| 26 | 0.51 | 0.3598 | overdamped | overdamped | 0.0000 | overdamped |
| 27 | 0.53 | 0.1045 | 0.3171 | overdamped | 0.0000 | 0.502 |
| 28 | 0.54 | 0.0998 | 0.3030 | overdamped | 0.0000 | 0.525 |
| 29 | 0.55 | 0.1217 | 0.3690 | overdamped | 0.0000 | 0.431 |
| 30 | 0.62 | 0.0869 | 0.2639 | 0.5284 | 0.0000 | 0.603 |
| 31 | 0.63 | 0.1206 | 0.3666 | overdamped | 0.0000 | 0.434 |
| 32 | 0.65 | 0.1617 | 0.4905 | overdamped | 0.0000 | 0.324 |
| 33 | 0.67 | 0.1697 | 0.5145 | overdamped | 0.0000 | 0.309 |
| 34 | 0.67 | 0.0982 | 0.2989 | 0.5986 | 0.0000 | 0.532 |
| 35 | 0.68 | 0.0984 | 0.2985 | 0.5976 | 0.0000 | 0.533 |
| 36 | 0.69 | 0.1278 | 0.3875 | overdamped | 0.0000 | 0.411 |
| 37 | 0.70 | 0.1281 | 0.3883 | overdamped | 0.0000 | 0.410 |
| 38 | 0.71 | 0.1233 | 0.3739 | overdamped | 0.0000 | 0.426 |
| 39 | 0.71 | 0.1035 | 0.3140 | 0.6286 | 0.0000 | 0.507 |
| 40 | 0.74 | 0.1199 | 0.3637 | 0.7281 | 0.0000 | 0.438 |
| 41 | 0.77 | 0.1311 | 0.3982 | overdamped | 0.0000 | 0.400 |
| 42 | 0.79 | 0.0995 | 0.3021 | 0.6050 | 0.0000 | 0.527 |
| 43 | 0.80 | 0.1200 | 0.3633 | 0.7271 | 0.0000 | 0.438 |
| 44 | 0.81 | 0.1663 | 0.5035 | overdamped | 0.0000 | 0.316 |
| 45 | 0.83 | 0.1410 | 0.4268 | overdamped | 0.0000 | 0.373 |
| 46 | 0.84 | 0.1642 | 0.4974 | overdamped | 0.0000 | 0.320 |
| 47 | 0.85 | 0.1304 | 0.3949 | 0.7905 | 0.0000 | 0.403 |
| 48 | 0.85 | 0.0760 | 0.2304 | 0.4613 | 0.0000 | 0.691 |
| 49 | 0.87 | 0.1512 | 0.4568 | overdamped | 0.0000 | 0.348 |
| 50 | 0.88 | 0.1509 | 0.4561 | overdamped | 0.0000 | 0.349 |
| 51 | 0.90 | 0.1613 | 0.4880 | overdamped | 0.0000 | 0.326 |
| 52 | 0.91 | 0.1367 | 0.4135 | 0.8277 | 0.0000 | 0.385 |
| 53 | 0.93 | 0.1363 | 0.4122 | 0.8250 | 0.0000 | 0.386 |
| 54 | 0.94 | 0.1582 | 0.4782 | overdamped | 0.0000 | 0.333 |
| 55 | 0.95 | 0.1228 | 0.3716 | 0.7438 | 0.0000 | 0.428 |
| 56 | 0.96 | 0.1345 | 0.4058 | 0.8120 | 0.0000 | 0.392 |
| 57 | 0.97 | 0.1102 | 0.3327 | 0.6658 | 0.0000 | 0.478 |
| 58 | 0.99 | 0.1264 | 0.3815 | 0.7635 | 0.0000 | 0.417 |
| 59 | 1.00 | 0.1868 | 0.5638 | overdamped | 0.0000 | 0.282 |
| 60 | 1.01 | 0.1097 | 0.3315 | 0.6635 | 0.0000 | 0.480 |
| 61 | 1.02 | 0.1111 | 0.3354 | 0.6712 | 0.0001 | 0.474 |
| 62 | 1.03 | 0.1315 | 0.3972 | 0.7948 | 0.0000 | 0.401 |
| 63 | 1.04 | 0.1048 | 0.3164 | 0.6333 | 0.0001 | 0.503 |
| 64 | 1.05 | 0.1520 | 0.4586 | 0.9176 | 0.0000 | 0.347 |
| 65 | 1.07 | 0.1705 | 0.5142 | 1.0289 | 0.0001 | 0.309 |
| 66 | 1.08 | 0.1937 | 0.5833 | overdamped | 0.0000 | 0.273 |
| 67 | 1.08 | 0.1092 | 0.3298 | 0.6599 | 0.0000 | 0.483 |
| 68 | 1.09 | 0.0819 | 0.2471 | 0.4945 | 0.0001 | 0.644 |
| 69 | 1.11 | 0.1577 | 0.4751 | 0.9505 | 0.0001 | 0.335 |
| 70 | 1.13 | 0.1122 | 0.3382 | 0.6766 | 0.0001 | 0.471 |
| 71 | 1.13 | 0.0985 | 0.2968 | 0.5939 | 0.0001 | 0.536 |
| 72 | 1.13 | 0.1151 | 0.3466 | 0.6936 | 0.0001 | 0.459 |
| 73 | 1.14 | 0.1866 | 0.5618 | 1.1239 | 0.0001 | 0.283 |
| 74 | 1.15 | 0.1292 | 0.3886 | 0.7774 | 0.0002 | 0.409 |
| 75 | 1.15 | 0.1368 | 0.4116 | 0.8234 | 0.0001 | 0.387 |
| 76 | 1.18 | 0.1062 | 0.3192 | 0.6386 | 0.0001 | 0.498 |
| 77 | 1.18 | 0.1338 | 0.4024 | 0.8050 | 0.0001 | 0.395 |
| 78 | 1.19 | 0.1594 | 0.4797 | 0.9596 | 0.0000 | 0.332 |
| 79 | 1.20 | 0.2129 | 0.6394 | overdamped | 0.0000 | 0.249 |
| 80 | 1.23 | 0.1234 | 0.3712 | 0.7426 | 0.0001 | 0.429 |
| 81 | 1.23 | 0.0782 | 0.2349 | 0.4699 | 0.0003 | 0.677 |
| 82 | 1.25 | 0.1632 | 0.4912 | 0.9827 | 0.0000 | 0.324 |
| 83 | 1.27 | 0.1678 | 0.5037 | 1.0074 | 0.0000 | 0.316 |
| 84 | 1.27 | 0.1862 | 0.5596 | 1.1194 | 0.0000 | 0.284 |
| 85 | 1.30 | 0.2265 | 0.6797 | overdamped | 0.0000 | 0.234 |
| 86 | 1.31 | 0.2718 | 0.8148 | overdamped | 0.0000 | 0.195 |
| 87 | 1.32 | 0.2079 | 0.6246 | 1.2494 | 0.0000 | 0.255 |
| 88 | 1.35 | 0.2693 | 0.8082 | overdamped | 0.0000 | 0.197 |
| 89 | 1.36 | 0.3316 | 0.9932 | overdamped | 0.0000 | 0.160 |
| 90 | 1.38 | 0.2358 | 0.7070 | overdamped | 0.0000 | 0.225 |
| 91 | 1.38 | 0.2766 | 0.8298 | overdamped | 0.0000 | 0.192 |
| 92 | 1.40 | 0.2636 | 0.7909 | overdamped | 0.0000 | 0.201 |
| 93 | 1.41 | 0.2629 | 0.7913 | overdamped | 0.0000 | 0.201 |
| 94 | 1.41 | 0.2982 | 0.8972 | overdamped | 0.0000 | 0.177 |
| 95 | 1.42 | 0.3048 | 0.9158 | overdamped | 0.0000 | 0.174 |
| 96 | 1.43 | 0.2829 | 0.8497 | overdamped | 0.0000 | 0.187 |
| 97 | 1.43 | 0.2626 | 0.7895 | overdamped | 0.0000 | 0.202 |
| 98 | 1.44 | 0.3063 | 0.9197 | overdamped | 0.0000 | 0.173 |
| 99 | 1.45 | 0.3211 | 0.9638 | overdamped | 0.0000 | 0.165 |
| 100 | 1.45 | 0.3286 | 0.9854 | overdamped | 0.0000 | 0.162 |
| 101 | 1.46 | 0.3200 | 0.9606 | overdamped | 0.0000 | 0.166 |
| 102 | 1.47 | 0.2227 | 0.6668 | 1.3334 | 0.0000 | 0.239 |
| 103 | 1.48 | 0.2298 | 0.6898 | 1.3798 | 0.0000 | 0.231 |
| 104 | 1.49 | 0.3735 | 1.1197 | overdamped | 0.0000 | 0.142 |
| 105 | 1.50 | 0.2561 | 0.7666 | overdamped | 0.0000 | 0.208 |
| 106 | 1.51 | 0.3736 | 1.1188 | overdamped | 0.0000 | 0.142 |
| 107 | 1.52 | 0.3113 | 0.9319 | overdamped | 0.0000 | 0.171 |
| 108 | 1.55 | 0.3149 | 0.9420 | overdamped | 0.0000 | 0.169 |
| 109 | 1.55 | 0.2515 | 0.7526 | 1.5049 | 0.0000 | 0.211 |
| 110 | 1.57 | 0.3002 | 0.8972 | overdamped | 0.0000 | 0.177 |
| 111 | 1.57 | 0.1625 | 0.4842 | 0.9678 | 0.0003 | 0.328 |
| 112 | 1.59 | 0.4093 | 1.2225 | overdamped | 0.0000 | 0.130 |
| 113 | 1.60 | 0.1628 | 0.4884 | 0.9768 | 0.0000 | 0.326 |
| 114 | 1.61 | 0.1836 | 0.5479 | 1.0954 | 0.0000 | 0.290 |
| 115 | 1.62 | 0.1804 | 0.5392 | 1.0781 | 0.0000 | 0.295 |
| 116 | 1.63 | 0.2768 | 0.8262 | overdamped | 0.0001 | 0.193 |
| 117 | 1.64 | 0.1769 | 0.5269 | 1.0532 | 0.0002 | 0.302 |
| 118 | 1.66 | 0.2399 | 0.7152 | 1.4295 | 0.0001 | 0.223 |
| 119 | 1.67 | 0.2342 | 0.6978 | 1.3947 | 0.0001 | 0.228 |
| 120 | 1.68 | 0.2009 | 0.5976 | 1.1942 | 0.0002 | 0.266 |
| 121 | 1.70 | 0.1802 | 0.5356 | 1.0703 | 0.0004 | 0.297 |
| 122 | 1.72 | 0.3956 | 1.1776 | overdamped | 0.0000 | 0.135 |
| 123 | 1.74 | 0.1951 | 0.5800 | 1.1591 | 0.0000 | 0.274 |
| 124 | 1.77 | 0.2932 | 0.8718 | 1.7421 | 0.0000 | 0.183 |
| 125 | 1.81 | 0.1728 | 0.5130 | 1.0251 | 0.0000 | 0.310 |
| 126 | 1.82 | 0.2612 | 0.7753 | 1.5491 | 0.0000 | 0.205 |
| 127 | 1.85 | 0.3084 | 0.9154 | 1.8289 | 0.0000 | 0.174 |
| 128 | 1.85 | 0.2417 | 0.7173 | 1.4330 | 0.0000 | 0.222 |
| 129 | 1.91 | 0.3059 | 0.9069 | 1.8118 | 0.0000 | 0.175 |
| 130 | 1.93 | 0.1699 | 0.5034 | 1.0057 | 0.0005 | 0.316 |
| 131 | 1.93 | 0.1790 | 0.5303 | 1.0593 | 0.0004 | 0.300 |
| 132 | 1.95 | 0.1889 | 0.5594 | 1.1174 | 0.0000 | 0.285 |
| 133 | 1.97 | 0.1567 | 0.4641 | 0.9272 | 0.0000 | 0.343 |
| 134 | 2.02 | 0.2639 | 0.7811 | 1.5602 | 0.0000 | 0.204 |
| 135 | 2.04 | 0.2117 | 0.6265 | 1.2515 | 0.0000 | 0.254 |
| 136 | 2.10 | 0.2191 | 0.6475 | 1.2931 | 0.0000 | 0.246 |
| 137 | 2.15 | 0.0661 | 0.1958 | 0.3911 | 0.0000 | 0.813 |
| 138 | 2.16 | 0.1109 | 0.3279 | 0.6550 | 0.0000 | 0.485 |
| 139 | 2.17 | 0.1508 | 0.4456 | 0.8898 | 0.0000 | 0.357 |
| 140 | 2.18 | 0.2028 | 0.5990 | 1.1963 | 0.0000 | 0.266 |
| 141 | 2.21 | 0.1402 | 0.4142 | 0.8272 | 0.0000 | 0.384 |
| 142 | 2.24 | 0.1236 | 0.3653 | 0.7296 | 0.0000 | 0.436 |
| 143 | 2.35 | 0.1312 | 0.3869 | 0.7726 | 0.0000 | 0.411 |
| 144 | 2.39 | 0.1037 | 0.3060 | 0.6110 | 0.0000 | 0.520 |

Over the whole mesh at 300 K, with the branches numbered by frequency and the means weighted by heat capacity:

| Branch | Mean THz | Heat capacity (kJ/(m³ K)) | Mean speed (km/s) | Mean width (THz) | Particle conductivity (mW/(m K)) |
| --- | --- | --- | --- | --- | --- |
| 1 | 0.30 | 2.1 | 1.864 | 0.1866 | 3.7 |
| 2 | 0.30 | 2.4 | 2.137 | 0.2660 | 3.7 |
| 3 | 0.32 | 2.6 | 1.715 | overdamped | 2.0 |
| 4 | 0.34 | 2.7 | 1.268 | overdamped | 1.1 |
| 5 | 0.37 | 2.7 | 1.036 | overdamped | 0.6 |
| 6 | 0.40 | 2.7 | 1.000 | 0.3915 | 0.6 |
| 7 | 0.41 | 2.7 | 0.941 | 0.3811 | 0.6 |
| 8 | 0.43 | 2.7 | 0.823 | 0.3829 | 0.4 |
| 9 | 0.45 | 2.7 | 0.568 | 0.3831 | 0.2 |
| 10 | 0.47 | 2.7 | 0.600 | 0.3797 | 0.2 |
| 11 | 0.48 | 2.7 | 0.641 | 0.3876 | 0.2 |
| 12 | 0.50 | 2.7 | 0.579 | 0.4155 | 0.2 |
| 13 | 0.51 | 2.7 | 0.592 | 0.4111 | 0.3 |
| 14 | 0.52 | 2.7 | 0.639 | 0.4409 | 0.3 |
| 15 | 0.54 | 2.7 | 0.712 | 0.4533 | 0.3 |
| 16 | 0.55 | 2.7 | 0.713 | 0.4299 | 0.3 |
| 17 | 0.56 | 2.7 | 0.588 | 0.4096 | 0.2 |
| 18 | 0.57 | 2.7 | 0.635 | 0.4414 | 0.3 |
| 19 | 0.59 | 2.7 | 0.622 | 0.4521 | 0.3 |
| 20 | 0.60 | 2.7 | 0.574 | 0.4576 | 0.2 |
| 21 | 0.61 | 2.7 | 0.564 | 0.4638 | 0.2 |
| 22 | 0.62 | 2.7 | 0.562 | 0.5089 | 0.1 |
| 23 | 0.63 | 2.7 | 0.597 | 0.5137 | 0.2 |
| 24 | 0.64 | 2.7 | 0.476 | 0.4554 | 0.1 |
| 25 | 0.65 | 2.7 | 0.532 | 0.5177 | 0.1 |
| 26 | 0.66 | 2.7 | 0.505 | 0.4789 | 0.1 |
| 27 | 0.67 | 2.7 | 0.480 | 0.4859 | 0.1 |
| 28 | 0.68 | 2.7 | 0.525 | 0.5206 | 0.1 |
| 29 | 0.70 | 2.7 | 0.433 | 0.5669 | 0.1 |
| 30 | 0.71 | 2.7 | 0.468 | 0.5724 | 0.1 |
| 31 | 0.72 | 2.7 | 0.427 | 0.5415 | 0.1 |
| 32 | 0.73 | 2.7 | 0.366 | 0.5539 | 0.1 |
| 33 | 0.74 | 2.7 | 0.415 | 0.5632 | 0.1 |
| 34 | 0.75 | 2.7 | 0.479 | 0.5426 | 0.2 |
| 35 | 0.76 | 2.7 | 0.479 | 0.5218 | 0.1 |
| 36 | 0.77 | 2.7 | 0.437 | 0.5285 | 0.1 |
| 37 | 0.78 | 2.7 | 0.412 | 0.5238 | 0.1 |
| 38 | 0.79 | 2.7 | 0.406 | 0.5586 | 0.1 |
| 39 | 0.80 | 2.7 | 0.309 | 0.5153 | 0.0 |
| 40 | 0.81 | 2.7 | 0.350 | 0.5279 | 0.1 |
| 41 | 0.82 | 2.7 | 0.291 | 0.4903 | 0.0 |
| 42 | 0.83 | 2.7 | 0.284 | 0.5280 | 0.0 |
| 43 | 0.84 | 2.7 | 0.296 | 0.6352 | 0.0 |
| 44 | 0.86 | 2.7 | 0.277 | 0.5737 | 0.0 |
| 45 | 0.87 | 2.7 | 0.315 | 0.6239 | 0.0 |
| 46 | 0.88 | 2.7 | 0.289 | 0.5720 | 0.0 |
| 47 | 0.89 | 2.7 | 0.314 | 0.6032 | 0.1 |
| 48 | 0.90 | 2.7 | 0.344 | 0.5626 | 0.1 |
| 49 | 0.91 | 2.7 | 0.311 | 0.6006 | 0.0 |
| 50 | 0.92 | 2.7 | 0.291 | 0.5573 | 0.0 |
| 51 | 0.93 | 2.7 | 0.314 | 0.5753 | 0.1 |
| 52 | 0.94 | 2.7 | 0.331 | 0.6419 | 0.0 |
| 53 | 0.96 | 2.7 | 0.380 | 0.6276 | 0.1 |
| 54 | 0.97 | 2.7 | 0.392 | 0.5972 | 0.1 |
| 55 | 0.98 | 2.7 | 0.351 | 0.6220 | 0.1 |
| 56 | 0.99 | 2.7 | 0.366 | 0.6177 | 0.1 |
| 57 | 1.00 | 2.7 | 0.489 | 0.5706 | 0.1 |
| 58 | 1.01 | 2.7 | 0.454 | 0.5820 | 0.1 |
| 59 | 1.02 | 2.7 | 0.444 | 0.6202 | 0.1 |
| 60 | 1.03 | 2.7 | 0.463 | 0.6323 | 0.1 |
| 61 | 1.04 | 2.7 | 0.490 | 0.5859 | 0.1 |
| 62 | 1.05 | 2.7 | 0.503 | 0.5898 | 0.1 |
| 63 | 1.06 | 2.7 | 0.473 | 0.5992 | 0.1 |
| 64 | 1.08 | 2.7 | 0.432 | 0.6298 | 0.1 |
| 65 | 1.09 | 2.7 | 0.484 | 0.6077 | 0.1 |
| 66 | 1.10 | 2.7 | 0.517 | 0.6282 | 0.1 |
| 67 | 1.11 | 2.7 | 0.406 | 0.6468 | 0.1 |
| 68 | 1.12 | 2.7 | 0.394 | 0.6847 | 0.1 |
| 69 | 1.13 | 2.7 | 0.421 | 0.6676 | 0.1 |
| 70 | 1.14 | 2.7 | 0.480 | 0.6292 | 0.1 |
| 71 | 1.15 | 2.7 | 0.435 | 0.6383 | 0.1 |
| 72 | 1.16 | 2.7 | 0.488 | 0.6209 | 0.1 |
| 73 | 1.17 | 2.7 | 0.404 | 0.6119 | 0.1 |
| 74 | 1.18 | 2.7 | 0.407 | 0.6137 | 0.1 |
| 75 | 1.19 | 2.7 | 0.514 | 0.6143 | 0.1 |
| 76 | 1.20 | 2.7 | 0.511 | 0.5926 | 0.1 |
| 77 | 1.21 | 2.7 | 0.393 | 0.5936 | 0.1 |
| 78 | 1.22 | 2.7 | 0.388 | 0.6459 | 0.1 |
| 79 | 1.23 | 2.7 | 0.482 | 0.7100 | 0.1 |
| 80 | 1.24 | 2.7 | 0.437 | 0.6567 | 0.1 |
| 81 | 1.25 | 2.7 | 0.465 | 0.6515 | 0.1 |
| 82 | 1.26 | 2.7 | 0.463 | 0.6222 | 0.1 |
| 83 | 1.27 | 2.7 | 0.505 | 0.6173 | 0.1 |
| 84 | 1.28 | 2.7 | 0.562 | 0.6664 | 0.2 |
| 85 | 1.29 | 2.7 | 0.454 | 0.6290 | 0.1 |
| 86 | 1.30 | 2.7 | 0.511 | 0.6512 | 0.1 |
| 87 | 1.31 | 2.7 | 0.570 | 0.6639 | 0.1 |
| 88 | 1.32 | 2.7 | 0.576 | 0.6359 | 0.1 |
| 89 | 1.34 | 2.7 | 0.413 | 0.7088 | 0.1 |
| 90 | 1.35 | 2.7 | 0.462 | 0.6739 | 0.1 |
| 91 | 1.36 | 2.7 | 0.470 | 0.6882 | 0.1 |
| 92 | 1.37 | 2.7 | 0.428 | 0.7298 | 0.1 |
| 93 | 1.38 | 2.7 | 0.445 | 0.7375 | 0.1 |
| 94 | 1.39 | 2.7 | 0.427 | 0.7745 | 0.1 |
| 95 | 1.41 | 2.7 | 0.548 | 0.7835 | 0.1 |
| 96 | 1.42 | 2.7 | 0.421 | 0.7260 | 0.1 |
| 97 | 1.43 | 2.7 | 0.320 | 0.6920 | 0.0 |
| 98 | 1.44 | 2.7 | 0.370 | 0.7655 | 0.0 |
| 99 | 1.46 | 2.7 | 0.475 | 0.7503 | 0.1 |
| 100 | 1.47 | 2.7 | 0.329 | 0.7364 | 0.0 |
| 101 | 1.48 | 2.7 | 0.366 | 0.7498 | 0.0 |
| 102 | 1.50 | 2.7 | 0.427 | 0.7356 | 0.1 |
| 103 | 1.51 | 2.7 | 0.289 | 0.7496 | 0.0 |
| 104 | 1.53 | 2.7 | 0.337 | 0.7369 | 0.0 |
| 105 | 1.55 | 2.7 | 0.426 | 0.7705 | 0.1 |
| 106 | 1.56 | 2.7 | 0.301 | 0.7561 | 0.0 |
| 107 | 1.58 | 2.7 | 0.269 | 0.6968 | 0.0 |
| 108 | 1.59 | 2.7 | 0.416 | 0.6843 | 0.1 |
| 109 | 1.61 | 2.7 | 0.363 | 0.6743 | 0.1 |
| 110 | 1.62 | 2.7 | 0.447 | 0.6985 | 0.1 |
| 111 | 1.64 | 2.7 | 0.382 | 0.7400 | 0.1 |
| 112 | 1.65 | 2.7 | 0.452 | 0.6880 | 0.1 |
| 113 | 1.67 | 2.7 | 0.485 | 0.7339 | 0.1 |
| 114 | 1.69 | 2.7 | 0.497 | 0.6870 | 0.1 |
| 115 | 1.70 | 2.7 | 0.575 | 0.6811 | 0.2 |
| 116 | 1.72 | 2.7 | 0.531 | 0.7164 | 0.1 |
| 117 | 1.73 | 2.7 | 0.593 | 0.6896 | 0.1 |
| 118 | 1.75 | 2.7 | 0.656 | 0.6963 | 0.2 |
| 119 | 1.76 | 2.7 | 0.648 | 0.6830 | 0.2 |
| 120 | 1.78 | 2.7 | 0.658 | 0.6750 | 0.1 |
| 121 | 1.79 | 2.7 | 0.782 | 0.7204 | 0.2 |
| 122 | 1.81 | 2.7 | 0.599 | 0.6825 | 0.1 |
| 123 | 1.82 | 2.7 | 0.754 | 0.7076 | 0.2 |
| 124 | 1.84 | 2.7 | 0.652 | 0.6709 | 0.2 |
| 125 | 1.85 | 2.7 | 0.681 | 0.6917 | 0.1 |
| 126 | 1.86 | 2.7 | 0.645 | 0.6859 | 0.1 |
| 127 | 1.88 | 2.7 | 0.644 | 0.7332 | 0.1 |
| 128 | 1.90 | 2.7 | 0.534 | 0.6777 | 0.1 |
| 129 | 1.92 | 2.7 | 0.376 | 0.6539 | 0.0 |
| 130 | 1.93 | 2.7 | 0.575 | 0.6075 | 0.1 |
| 131 | 1.95 | 2.7 | 0.381 | 0.6067 | 0.1 |
| 132 | 1.97 | 2.7 | 0.269 | 0.6054 | 0.0 |
| 133 | 1.98 | 2.7 | 0.501 | 0.5628 | 0.1 |
| 134 | 2.01 | 2.7 | 0.323 | 0.6412 | 0.1 |
| 135 | 2.03 | 2.7 | 0.385 | 0.6131 | 0.1 |
| 136 | 2.05 | 2.7 | 0.429 | 0.5950 | 0.1 |
| 137 | 2.07 | 2.7 | 0.490 | 0.4414 | 0.1 |
| 138 | 2.08 | 2.7 | 0.482 | 0.5383 | 0.1 |
| 139 | 2.10 | 2.7 | 0.537 | 0.6103 | 0.1 |
| 140 | 2.12 | 2.7 | 0.414 | 0.6413 | 0.1 |
| 141 | 2.14 | 2.7 | 0.605 | 0.5625 | 0.1 |
| 142 | 2.16 | 2.7 | 0.588 | 0.4864 | 0.1 |
| 143 | 2.25 | 2.7 | 0.779 | 0.4658 | 0.2 |
| 144 | 2.29 | 2.7 | 0.691 | 0.3465 | 0.2 |

The heat capacity comes to 0.386 MJ/(m³ K), and the last column to 0.0264 W/(m K). The mean mode moves at 0.52 km/s. Weighted by the particle conductivity, the median speed is 1.76 km/s, the median lifetime 0.39 ps and the median mean free path 0.69 nm.

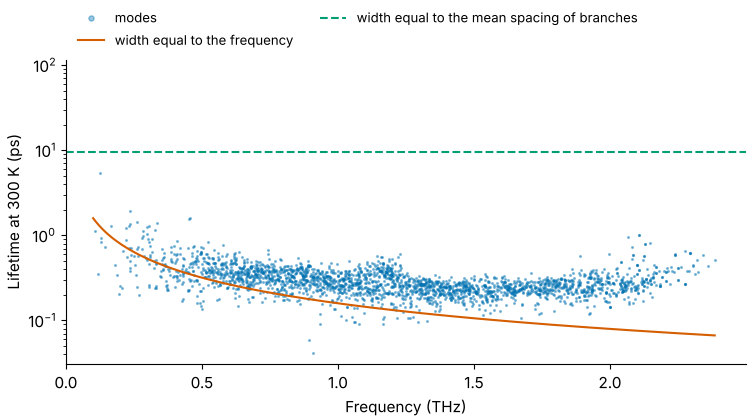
The lifetimes at 300 K of 2,500 modes of S5, picked at random from the mesh's distinct wave vectors. Modes below the dashed line overlap their neighbours, as do some above it where branches crowd. Below the solid line a mode would hardly oscillate, and 163 of those drawn lie there.

#### The conductivity

Conductivities are in W/(m K). x, y and z are the Cartesian axes in which the conventional cell's unit vectors are a = (1.000, −0.002, 0.007), b = (0.014, 1.000, −0.020), c = (0.033, 0.187, 0.982).

| T (K) | xx | yy | zz | yz | xz | xy | Mean as particles | Mean between branches | Mean in total | Width ÷ frequency, capped at 100%, mean by heat capacity |
| --- | --- | --- | --- | --- | --- | --- | --- | --- | --- | --- |
| 50 | 0.405 | 0.551 | 0.195 | −0.042 | −0.016 | −0.292 | 0.153 | 0.230 | 0.384 | 9.8% |
| 100 | 0.262 | 0.344 | 0.165 | −0.032 | −0.022 | −0.163 | 0.079 | 0.178 | 0.257 | 19.3% |
| 150 | 0.197 | 0.253 | 0.138 | −0.024 | −0.021 | −0.113 | 0.053 | 0.143 | 0.196 | 28.7% |
| 200 | 0.158 | 0.202 | 0.117 | −0.019 | −0.019 | −0.087 | 0.040 | 0.120 | 0.159 | 37.9% |
| 300 | 0.115 | 0.145 | 0.090 | −0.013 | −0.016 | −0.060 | 0.026 | 0.090 | 0.117 | 55.0% |
| 400 | 0.090 | 0.113 | 0.073 | −0.010 | −0.013 | −0.046 | 0.020 | 0.072 | 0.092 | 69.5% |
| 500 | 0.075 | 0.093 | 0.061 | −0.008 | −0.011 | −0.038 | 0.016 | 0.061 | 0.077 | 80.5% |
| 600 | 0.064 | 0.080 | 0.053 | −0.007 | −0.010 | −0.032 | 0.013 | 0.052 | 0.065 | 88.1% |
| 750 | 0.052 | 0.065 | 0.044 | −0.005 | −0.008 | −0.026 | 0.011 | 0.043 | 0.054 | 94.2% |
| 900 | 0.044 | 0.055 | 0.037 | −0.004 | −0.007 | −0.022 | 0.009 | 0.037 | 0.045 | 96.9% |

At 300 K the principal values are 0.0554, 0.102 and 0.192, and the terms between branches give 77% of the mean. From 300 to 600 K the mean goes as T to the power −0.83, where particles with a classical heat capacity would give −1. The value at 50 K hangs on few modes, and is the least sure.

With the heat capacity C, the mean conductivity gives the diffusivity κ/C, which sets how fast a change of temperature spreads, and the effusivity √(κC), which sets how much heat a surface takes up.

| T (K) | κ (W/(m K)) | C (MJ/(m³ K)) | Diffusivity (mm²/s) | Effusivity (W √s/(m² K)) |
| --- | --- | --- | --- | --- |
| 100 | 0.257 | 0.375 | 0.685 | 310 |
| 300 | 0.117 | 0.386 | 0.302 | 210 |
| 600 | 0.0654 | 0.387 | 0.169 | 160 |

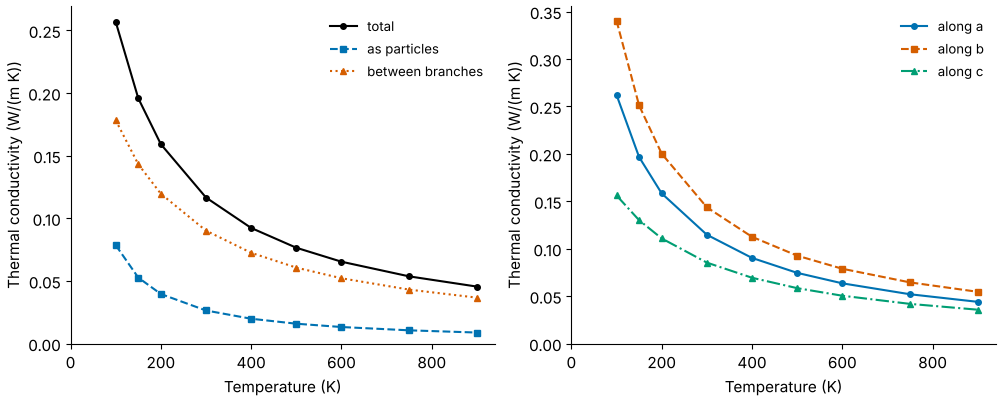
The lattice's thermal conductivity of S5, from the first run (on a mesh, with Lorentzian lines), as the mean over directions with its two parts (left), and in total along the conventional cell's axes (right).

#### Which phonons carry it

| Frequency (THz) | Particle conductivity at 300 K (mW/(m K)) |
| --- | --- |
| 0.00 to 0.12 | 0.7 |
| 0.12 to 0.24 | 4.2 |
| 0.24 to 0.36 | 4.5 |
| 0.36 to 0.48 | 2.4 |
| 0.48 to 0.60 | 3.0 |
| 0.60 to 0.72 | 1.8 |
| 0.72 to 0.83 | 0.7 |
| 0.83 to 0.95 | 0.8 |
| 0.95 to 1.07 | 1.0 |
| 1.07 to 1.19 | 0.9 |
| 1.19 to 1.31 | 0.9 |
| 1.31 to 1.43 | 0.7 |
| 1.43 to 1.55 | 0.5 |
| 1.55 to 1.67 | 0.6 |
| 1.67 to 1.79 | 0.9 |
| 1.79 to 1.91 | 0.9 |
| 1.91 to 2.03 | 0.7 |
| 2.03 to 2.15 | 0.6 |
| 2.15 to 2.27 | 0.4 |
| 2.27 to 2.39 | 0.1 |

| Mean free path up to (nm) | Share of the particle conductivity |
| --- | --- |
| 0.060 | 0.9% |
| 0.12 | 4.5% |
| 0.24 | 17.4% |
| 0.48 | 40.8% |
| 0.96 | 57.4% |
| 1.9 | 73.4% |
| 3.9 | 91.9% |

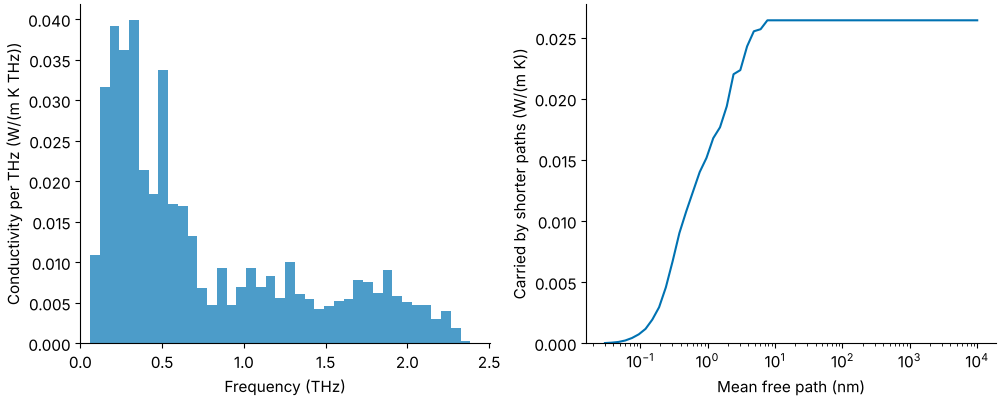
Which phonons of S5 carry the particle part of the conductivity at 300 K, by frequency (left) and accumulated over mean free path (right). Half of it comes from under 0.5 THz, and half from paths shorter than 0.69 nm.

Walls a distance L apart add a rate of about v/L to each mode. This is the mean conductivity with them, taking the terms between branches as unchanged, beside that of an isotopically pure crystal.

| T (K) | Large crystal | L = 10 nm | L = 30 nm | L = 100 nm | L = 1,000 nm | No isotopes |
| --- | --- | --- | --- | --- | --- | --- |
| 100 | 0.257 | 0.238 | 0.248 | 0.254 | 0.257 | 0.257 |
| 300 | 0.117 | 0.114 | 0.115 | 0.116 | 0.117 | 0.117 |
| 600 | 0.0654 | 0.0646 | 0.0651 | 0.0653 | 0.0654 | 0.0654 |

#### Convergence

At 300 K, as means over directions in W/(m K):

| Run | Wave vectors | Range of the constants (Å) | As particles | Between branches | Total |
| --- | --- | --- | --- | --- | --- |
| Main | 117 | 6.90 | 0.026 | 0.090 | 0.117 |
| Coarser mesh | 36 | 6.90 | 0.026 | 0.090 | 0.116 |
| Coarser mesh and shorter range | 36 | 5.66 | 0.237 | 0.267 | 0.504 |

The potential was tested against r²SCAN+rVV10 in a cell of 48 atoms of S5, at rest and with every atom moved at random by about 0.06 Å along each axis, one way and then the opposite way. The part of the forces that changes sign is harmonic, and the part that keeps its sign is anharmonic.

| Part | DFT's rms force (eV/Å) | The potential's over DFT's, by least squares | Rms miss |
| --- | --- | --- | --- |
| Harmonic | 0.0627 | 0.76 | 66% |
| Anharmonic | 0.0105 | 1.02 | 225% |

The runs' differences give an error bar on the mean at 300 K. Where the finer mesh gives more, what a mesh misses is taken to go as its spacing. The particle part goes as the harmonic constants to the power 3.5, over the square of the cubic ones, and the coherence roughly as the root of the harmonic ones. Scaling each set to match DFT's forces gives the last two rows.

| Source | Arithmetic | Change (W/(m K)) |
| --- | --- | --- |
| Mesh, carried on to an endless one | (0.117 − 0.116)/(∛(117/36) − 1) | 0.002 |
| Range of the constants | 0.504 − 0.116 | 0.388 |
| The potential against DFT, in the particle part | 0.026 × (1.02²/0.76^3.5 − 1) | 0.045 |
| The potential against DFT, in the coherence | 0.090 × (1/√0.76 − 1) | 0.013 |

The root of the sum of their squares is 0.391 W/(m K).

A finite mesh misses the longest sound waves, and relaxation times treat collisions that keep the crystal momentum as if they resisted the flow. Both tend to make the value too low, and leaving out four-phonon scattering and defects makes it too high.

### The polymorph's values

At 300 K the mean is 0.1 ± 0.4 W/(m K). That bar is the mean's alone, and covers the mesh and the range of the third-order constants, and the potential's difference from DFT. It doesn't cover the harmonic supercell's size, four-phonon scattering, the shift of frequencies with temperature or defects, which may matter more.

At 300 K S5 conducts 0.115, 0.144 and 0.0854 W/(m K) along its conventional axes a, b and c. Half of its particle part comes from mean free paths under 0.69 nm, and grains of 30 nm would bring the mean down to 0.115 W/(m K).

In S5 a shorter range for the third-order constants changes the value by 336%, so it isn't converged in that range. In S5 the modes' widths at 300 K average 55% of their frequencies, counting none as over 100%, and modes wider than their frequency hold 6.8% of the heat capacity. The theory takes the widths to be small, so the value is far rougher than its bar. This is the lattice's part alone. If it is a metal, as in the DFT that relaxed it, the electrons carry heat too and scatter the phonons, and both are left out. For these phonons DFT's structure of S5 was relaxed afresh in PET-MAD, which changed it by 11.3% in volume and up to 0.65 Å in an atom's place. The phonons are those of the result, which can differ from the search's structure too. With the force constants interpolated between the supercell's own wave vectors, S5 has imaginary modes down to 0.18i THz, which are left out of any sum that meets them. At q = (−1/3, −1/12, −1/4) in the conventional cell's reciprocal axes, interpolation gives 0.17i THz, and a supercell that holds that wave vector gives 0.44 THz. So that mode is an artefact of the interpolation. In S5 52% of the rms force at 100 K isn't harmonic, so its values at that temperature and above are rough. The values are for a perfect crystal, and assume that the phase survives at each temperature.

Across the most widely spaced lattice planes of S5, which are 47.7 Å apart, the static elastic constants give the slowest sound 0.70 km/s. At that speed it reaches the zone's edge at only 0.07 THz (the speed over twice the spacing), so the cut at 0.1 THz probably leaves out that whole branch along that direction. The conductivity that way may then be too low by more than its bar. Such soft modes can also change with the size of the displacements behind the force constants, which no bar covers.



## Powder patterns and thermal motion of polymorph S5

DFT here is VASP in r²SCAN+rVV10.

The potential here is PET-MAD (pet-mad-s v1.6.0), an open one that learned r²SCAN and covers these elements. It has no spin–orbit coupling, and no bar covers that. Fr is given a mass of 223.02, and the heat and damage of radioactive decay are left out.

A powder pattern is how a laboratory would recognise the phase. The lines' places follow from the cell by Bragg's law, λ = 2d sin θ, and their strengths from the structure factor F = Σ f·exp(−2π² g·U·g)·exp(2πi g·r), summed over the atoms. Here g is the reciprocal vector of length 1/d, r an atom's place, U its tensor of mean square displacements, and f its scattering strength. For X-rays f starts at the atomic number and falls with sin θ/λ, and for neutrons it's a fixed length, which doesn't grow with the atomic number. Both come from standard tables for neutral, natural atoms. The wavelength is set to λ = 1.5406 Å (copper Kα₁) throughout.

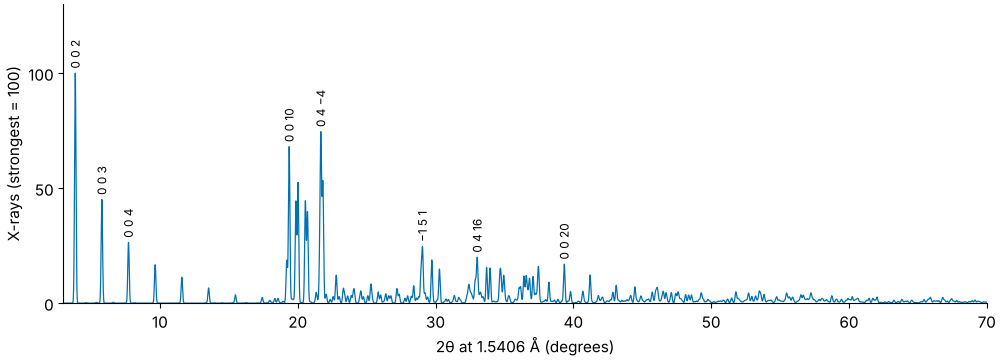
The calculated powder pattern of S5, for X-rays. Lines are given a full width of 0.12°, and some strong peaks are labelled, in the conventional cell of S5, by the reflection that adds the most at their top.

### Polymorph S5

DFT's static cell, in P1, has a = 5.176, b = 19.412 and c = 46.789 Å, with α = 78.1°, β = 88.5° and γ = 89.1°. No thermal expansion could be calculated for it, so that cell is used, and a warm sample's lines would shift.

#### Thermal motion

An atom of mass m has U = Σ E·e·e*/(m·ω²), averaged over the mesh's wave vectors and summed over the branches, where E is a mode's energy with its zero-point part and e the atom's part of its eigenvector. These come from PET-MAD's harmonic phonons, on a mesh of 22×6×2. A finite mesh misses a little of the longest waves' motion. At 300 K the distinct sites have the following, in Å², with B = 8π²U for the mean.

| Element and Wyckoff letter | x | y | z | Least U | Middle | Greatest | Mean U | B |
| --- | --- | --- | --- | --- | --- | --- | --- | --- |
| Hg a | 0.9953 | 0.9572 | 0.2527 | 0.0370 | 0.0530 | 0.0956 | 0.0619 | 4.88 |
| Hg a | 0.4969 | 0.0440 | 0.2487 | 0.0369 | 0.0529 | 0.0932 | 0.0610 | 4.81 |
| Hg a | 0.5049 | 0.2115 | 0.2460 | 0.0335 | 0.0485 | 0.0862 | 0.0560 | 4.42 |
| Hg a | 0.0020 | 0.2953 | 0.2462 | 0.0344 | 0.0458 | 0.0861 | 0.0554 | 4.37 |
| Hg a | 0.9934 | 0.4553 | 0.2499 | 0.0340 | 0.0444 | 0.0728 | 0.0504 | 3.98 |
| Hg a | 0.4907 | 0.5369 | 0.2529 | 0.0352 | 0.0446 | 0.0684 | 0.0494 | 3.90 |
| Hg a | 0.4789 | 0.6983 | 0.2585 | 0.0348 | 0.0462 | 0.0936 | 0.0582 | 4.60 |
| Hg a | 0.9767 | 0.7827 | 0.2592 | 0.0354 | 0.0489 | 0.0881 | 0.0575 | 4.54 |
| Fr a | 0.4014 | 0.4749 | 0.0031 | 0.0346 | 0.0464 | 0.0588 | 0.0466 | 3.68 |
| Fr a | 0.1392 | 0.2260 | 0.9971 | 0.0383 | 0.0509 | 0.0610 | 0.0501 | 3.95 |
| Fr a | 0.3393 | 0.8798 | 0.9038 | 0.0400 | 0.0507 | 0.0599 | 0.0502 | 3.96 |
| Fr a | 0.0895 | 0.6290 | 0.9046 | 0.0355 | 0.0466 | 0.0568 | 0.0463 | 3.65 |
| Fr a | 0.7795 | 0.7866 | 0.8048 | 0.0372 | 0.0499 | 0.0607 | 0.0492 | 3.89 |
| Fr a | 0.0363 | 0.0392 | 0.8009 | 0.0397 | 0.0507 | 0.0607 | 0.0504 | 3.98 |
| Fr a | 0.2224 | 0.6970 | 0.7044 | 0.0375 | 0.0500 | 0.0614 | 0.0496 | 3.92 |
| Fr a | 0.4655 | 0.9463 | 0.7032 | 0.0372 | 0.0502 | 0.0616 | 0.0497 | 3.92 |
| Fr a | 0.1612 | 0.1074 | 0.6019 | 0.0350 | 0.0449 | 0.0563 | 0.0454 | 3.58 |
| Fr a | 0.9024 | 0.8568 | 0.6035 | 0.0391 | 0.0506 | 0.0611 | 0.0503 | 3.97 |
| Fr a | 0.5867 | 0.0055 | 0.5055 | 0.0349 | 0.0482 | 0.0553 | 0.0461 | 3.64 |
| Fr a | 0.3900 | 0.7570 | 0.5056 | 0.0355 | 0.0512 | 0.0625 | 0.0497 | 3.93 |
| Fr a | 0.0442 | 0.9221 | 0.4044 | 0.0272 | 0.0452 | 0.0540 | 0.0421 | 3.33 |
| Fr a | 0.2512 | 0.1727 | 0.4046 | 0.0386 | 0.0499 | 0.0712 | 0.0532 | 4.20 |
| Fr a | 0.4956 | 0.3471 | 0.3002 | 0.0332 | 0.0402 | 0.0532 | 0.0422 | 3.33 |
| Fr a | 0.9839 | 0.1093 | 0.2996 | 0.0341 | 0.0421 | 0.0623 | 0.0462 | 3.65 |
| Fr a | 0.0275 | 0.1506 | 0.1955 | 0.0307 | 0.0414 | 0.0531 | 0.0417 | 3.30 |
| Fr a | 0.4927 | 0.4104 | 0.1956 | 0.0295 | 0.0361 | 0.0471 | 0.0376 | 2.97 |
| Fr a | 0.4836 | 0.0669 | 0.0989 | 0.0326 | 0.0471 | 0.0652 | 0.0483 | 3.81 |
| Fr a | 0.7221 | 0.3110 | 0.0970 | 0.0300 | 0.0493 | 0.0732 | 0.0508 | 4.01 |
| Fr a | 0.9068 | 0.9801 | 0.0002 | 0.0400 | 0.0520 | 0.0627 | 0.0515 | 4.07 |
| Fr a | 0.6685 | 0.7262 | 0.0058 | 0.0389 | 0.0495 | 0.0596 | 0.0493 | 3.89 |
| Fr a | 0.8471 | 0.3812 | 0.9013 | 0.0344 | 0.0462 | 0.0561 | 0.0455 | 3.60 |
| Fr a | 0.5870 | 0.1314 | 0.8985 | 0.0391 | 0.0497 | 0.0597 | 0.0495 | 3.91 |
| Fr a | 0.2934 | 0.2900 | 0.8003 | 0.0362 | 0.0465 | 0.0584 | 0.0470 | 3.71 |
| Fr a | 0.5326 | 0.5370 | 0.8035 | 0.0356 | 0.0471 | 0.0588 | 0.0472 | 3.72 |
| Fr a | 0.7314 | 0.1988 | 0.7005 | 0.0373 | 0.0471 | 0.0596 | 0.0480 | 3.79 |
| Fr a | 0.9723 | 0.4464 | 0.7028 | 0.0377 | 0.0485 | 0.0603 | 0.0488 | 3.86 |
| Fr a | 0.6516 | 0.6045 | 0.6034 | 0.0384 | 0.0508 | 0.0590 | 0.0494 | 3.90 |
| Fr a | 0.4194 | 0.3574 | 0.6015 | 0.0412 | 0.0510 | 0.0601 | 0.0508 | 4.01 |
| Fr a | 0.1251 | 0.5060 | 0.4994 | 0.0438 | 0.0547 | 0.0564 | 0.0516 | 4.08 |
| Fr a | 0.8414 | 0.2565 | 0.5035 | 0.0386 | 0.0507 | 0.0658 | 0.0517 | 4.08 |
| Fr a | 0.4820 | 0.4265 | 0.4037 | 0.0302 | 0.0470 | 0.0554 | 0.0442 | 3.49 |
| Fr a | 0.7803 | 0.6747 | 0.4075 | 0.0368 | 0.0465 | 0.1017 | 0.0617 | 4.87 |
| Fr a | 0.4751 | 0.8520 | 0.3072 | 0.0301 | 0.0402 | 0.0564 | 0.0422 | 3.33 |
| Fr a | 0.9811 | 0.5818 | 0.3070 | 0.0300 | 0.0380 | 0.0417 | 0.0366 | 2.89 |
| Fr a | 0.9943 | 0.6491 | 0.2033 | 0.0333 | 0.0430 | 0.0552 | 0.0438 | 3.46 |
| Fr a | 0.5059 | 0.8862 | 0.2050 | 0.0311 | 0.0462 | 0.0593 | 0.0455 | 3.59 |
| Fr a | 0.0010 | 0.5604 | 0.1013 | 0.0303 | 0.0490 | 0.0546 | 0.0446 | 3.52 |
| Fr a | 0.2714 | 0.8177 | 0.0995 | 0.0343 | 0.0519 | 0.0610 | 0.0491 | 3.87 |

| T (K) | Mean U of Hg | Mean U of Fr |
| --- | --- | --- |
| 0 | 0.0029 | 0.0024 |
| 100 | 0.0189 | 0.0160 |
| 200 | 0.0375 | 0.0318 |
| 300 | 0.0562 | 0.0476 |
| 400 | 0.0749 | 0.0634 |
| 600 | 0.1123 | 0.0951 |
| 900 | 0.1685 | 0.1426 |

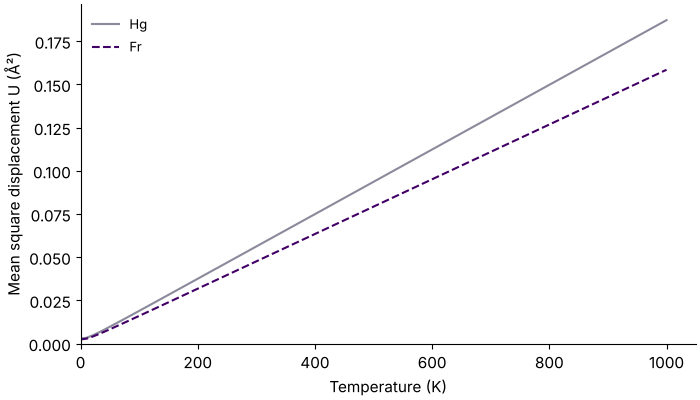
The harmonic mean square displacement along one direction in S5, averaged over directions and over each element's atoms. What remains at 0 K is zero-point motion.

#### The strongest X-ray line, worked through

For 0 0 2, d = 22.8829 Å, so 2θ = 3.86° and sin θ/λ = 0.0219 per Å. Each element's sum is over its atoms in the calculated cell of 48, and holds their phases and thermal factors.

| Element | f (electrons) | Sum, real part | Imaginary part |
| --- | --- | --- | --- |
| Hg | 79.75 | −7.969 | −0.176 |
| Fr | 86.63 | 0.356 | 0.054 |

Adding f times each sum gives |F| = 604.8 electrons. The line's strength is |F|² times the number of equivalent reflections, 2, times the Lorentz and polarisation factor (1 + cos²2θ)/(sin²θ·cos θ) = 1761.9.

#### Lines

From 2θ = 3.1° to 70°, 215 distinct reflections reach 1% of the strongest for X-rays. These are the 150 strongest. Reflections that overlap are listed apart.

| h k l | d (Å) | 2θ (°) | Equivalents | X-ray F (electrons) | X-ray strength (strongest = 100) |
| --- | --- | --- | --- | --- | --- |
| 0 0 2 | 22.8829 | 3.86 | 2 | 604.8 | 100.0 |
| 0 0 3 | 15.2552 | 5.79 | 2 | 609.4 | 45.0 |
| 0 0 4 | 11.4414 | 7.72 | 2 | 623.1 | 26.4 |
| 0 0 5 | 9.1531 | 9.66 | 2 | 620.0 | 16.7 |
| 0 0 6 | 7.6276 | 11.59 | 2 | 609.5 | 11.1 |
| 0 0 7 | 6.5380 | 13.53 | 2 | 549.4 | 6.6 |
| 0 0 8 | 5.7207 | 15.48 | 2 | 467.0 | 3.6 |
| 0 0 9 | 5.0851 | 17.43 | 2 | 432.1 | 2.4 |
| 1 −1 2 | 4.8336 | 18.34 | 2 | 396.3 | 1.8 |
| −1 1 3 | 4.7763 | 18.56 | 2 | 413.2 | 2.0 |
| −1 1 4 | 4.6173 | 19.21 | 2 | 1260.0 | 17.0 |
| 0 0 10 | 4.5766 | 19.38 | 2 | 2510.0 | 66.2 |
| 1 2 0 | 4.5633 | 19.44 | 2 | 395.5 | 1.6 |
| 0 4 −2 | 4.4690 | 19.85 | 2 | 450.8 | 2.0 |
| 0 4 6 | 4.4653 | 19.87 | 2 | 2036.3 | 41.4 |
| −1 1 5 | 4.4311 | 20.02 | 2 | 2294.6 | 51.7 |
| 1 −1 5 | 4.3177 | 20.55 | 2 | 2172.7 | 43.9 |
| 0 4 −3 | 4.2892 | 20.69 | 2 | 1047.5 | 10.1 |
| 0 4 7 | 4.2851 | 20.71 | 2 | 1801.4 | 29.7 |
| 0 0 11 | 4.1605 | 21.34 | 2 | 728.1 | 4.6 |
| 1 −1 6 | 4.1112 | 21.60 | 2 | 1400.9 | 16.5 |
| 0 4 −4 | 4.0962 | 21.68 | 2 | 2668.5 | 59.3 |
| 0 4 8 | 4.0920 | 21.70 | 2 | 1055.9 | 9.3 |
| 1 3 2 | 4.0716 | 21.81 | 2 | 1986.1 | 32.4 |
| 1 3 1 | 4.0650 | 21.85 | 2 | 1620.8 | 21.5 |
| 1 3 0 | 4.0268 | 22.06 | 2 | 506.8 | 2.1 |
| 1 2 7 | 3.9733 | 22.36 | 2 | 447.2 | 1.6 |
| 1 −2 5 | 3.9360 | 22.57 | 2 | 609.7 | 2.8 |
| 1 −1 7 | 3.9031 | 22.76 | 2 | 512.5 | 2.0 |
| 1 2 −5 | 3.9006 | 22.78 | 2 | 522.5 | 2.0 |
| 0 4 −5 | 3.8986 | 22.79 | 2 | 672.6 | 3.4 |
| 0 4 9 | 3.8943 | 22.82 | 2 | 828.7 | 5.1 |
| −1 2 7 | 3.8617 | 23.01 | 2 | 555.0 | 2.3 |
| −1 1 8 | 3.8142 | 23.30 | 2 | 567.0 | 2.3 |
| 0 0 12 | 3.8138 | 23.31 | 2 | 676.7 | 3.3 |
| 1 2 8 | 3.7973 | 23.41 | 2 | 595.6 | 2.5 |
| 1 −2 6 | 3.7650 | 23.61 | 2 | 608.4 | 2.6 |
| 1 2 −6 | 3.7234 | 23.88 | 2 | 679.6 | 3.1 |
| 0 4 10 | 3.6984 | 24.04 | 2 | 552.3 | 2.0 |
| −1 2 8 | 3.6893 | 24.10 | 2 | 776.0 | 4.0 |
| 1 2 9 | 3.6199 | 24.57 | 2 | 759.8 | 3.7 |
| 1 −2 7 | 3.5921 | 24.77 | 2 | 647.6 | 2.6 |
| 1 2 −7 | 3.5468 | 25.09 | 2 | 716.2 | 3.1 |
| 0 0 13 | 3.5204 | 25.28 | 2 | 581.6 | 2.0 |
| −1 2 9 | 3.5171 | 25.30 | 2 | 809.9 | 4.0 |
| 0 4 −7 | 3.5125 | 25.34 | 2 | 541.3 | 1.8 |
| 1 2 10 | 3.4456 | 25.84 | 2 | 903.9 | 4.7 |
| 1 −2 8 | 3.4218 | 26.02 | 2 | 760.1 | 3.3 |
| 1 2 −8 | 3.3747 | 26.39 | 2 | 840.0 | 3.9 |
| −1 2 10 | 3.3489 | 26.60 | 2 | 749.8 | 3.0 |
| 0 4 12 | 3.3274 | 26.77 | 2 | 558.2 | 1.7 |
| 1 2 11 | 3.2773 | 27.19 | 2 | 955.4 | 4.7 |
| 1 −2 9 | 3.2570 | 27.36 | 2 | 818.5 | 3.4 |
| 1 2 −9 | 3.2095 | 27.77 | 2 | 647.2 | 2.1 |
| −1 2 11 | 3.1871 | 27.97 | 2 | 743.7 | 2.7 |
| 0 4 13 | 3.1567 | 28.25 | 2 | 643.3 | 2.0 |
| 1 3 11 | 3.1384 | 28.42 | 2 | 1257.6 | 7.5 |
| 1 2 12 | 3.1169 | 28.62 | 2 | 599.9 | 1.7 |
| 1 −2 10 | 3.0996 | 28.78 | 2 | 752.7 | 2.6 |
| 1 3 −8 | 3.0824 | 28.94 | 2 | 1543.7 | 10.8 |
| −1 5 1 | 3.0706 | 29.06 | 2 | 2236.9 | 22.5 |
| 1 2 −10 | 3.0528 | 29.23 | 2 | 811.3 | 2.9 |
| −1 2 12 | 3.0333 | 29.42 | 2 | 733.8 | 2.4 |
| 1 3 12 | 3.0031 | 29.72 | 2 | 1967.1 | 16.6 |
| 1 −2 11 | 2.9506 | 30.27 | 2 | 649.9 | 1.7 |
| 1 3 −9 | 2.9489 | 30.28 | 2 | 1789.2 | 13.2 |
| 1 2 −11 | 2.9052 | 30.75 | 2 | 640.2 | 1.6 |
| −1 2 13 | 2.8883 | 30.94 | 2 | 638.5 | 1.6 |
| 0 4 −11 | 2.8510 | 31.35 | 2 | 730.6 | 2.0 |
| 1 3 −10 | 2.8206 | 31.70 | 2 | 627.3 | 1.5 |
| −1 1 14 | 2.7721 | 32.27 | 2 | 833.6 | 2.5 |
| 1 6 3 | 2.7627 | 32.38 | 2 | 957.9 | 3.3 |
| 1 6 4 | 2.7596 | 32.42 | 2 | 947.7 | 3.2 |
| 1 6 2 | 2.7557 | 32.46 | 2 | 942.0 | 3.1 |
| 1 6 5 | 2.7466 | 32.57 | 2 | 932.0 | 3.1 |
| 1 6 1 | 2.7389 | 32.67 | 2 | 779.7 | 2.1 |
| 1 6 6 | 2.7241 | 32.85 | 2 | 826.2 | 2.4 |
| −1 6 3 | 2.7234 | 32.86 | 2 | 1025.9 | 3.6 |
| −1 6 2 | 2.7208 | 32.89 | 2 | 948.3 | 3.1 |
| −1 6 4 | 2.7164 | 32.95 | 2 | 972.8 | 3.2 |
| 0 4 −12 | 2.7126 | 33.00 | 2 | 714.5 | 1.7 |
| 0 4 16 | 2.7097 | 33.03 | 2 | 2020.9 | 13.9 |
| −1 6 1 | 2.7087 | 33.04 | 2 | 837.7 | 2.4 |
| −1 6 5 | 2.7000 | 33.15 | 2 | 804.6 | 2.2 |
| 1 −6 0 | 2.6874 | 33.31 | 2 | 707.3 | 1.7 |
| −1 5 11 | 2.6570 | 33.71 | 2 | 2070.9 | 14.0 |
| −1 1 15 | 2.6379 | 33.96 | 2 | 2093.1 | 14.1 |
| 2 0 0 | 2.5867 | 34.65 | 2 | 1034.9 | 3.3 |
| 2 0 1 | 2.5861 | 34.66 | 2 | 984.5 | 3.0 |
| 0 4 −13 | 2.5842 | 34.68 | 2 | 1101.7 | 3.7 |
| 0 4 17 | 2.5816 | 34.72 | 2 | 1252.0 | 4.8 |
| 2 0 −1 | 2.5791 | 34.76 | 2 | 955.2 | 2.8 |
| 2 0 2 | 2.5773 | 34.78 | 2 | 912.3 | 2.5 |
| 1 −1 15 | 2.5663 | 34.93 | 2 | 1764.9 | 9.4 |
| 2 0 −2 | 2.5635 | 34.97 | 2 | 835.3 | 2.1 |
| 2 0 3 | 2.5605 | 35.02 | 2 | 846.0 | 2.1 |
| 2 0 −3 | 2.5403 | 35.30 | 2 | 710.1 | 1.5 |
| 2 −2 0 | 2.4891 | 36.05 | 2 | 1373.2 | 5.3 |
| 2 −2 1 | 2.4813 | 36.17 | 2 | 1527.9 | 6.5 |
| 0 4 −14 | 2.4653 | 36.41 | 2 | 1890.6 | 9.9 |
| 1 −5 9 | 2.4547 | 36.58 | 2 | 1957.0 | 10.5 |
| 1 −1 16 | 2.4477 | 36.69 | 2 | 1198.0 | 3.9 |
| 2 2 −3 | 2.4394 | 36.82 | 2 | 1860.8 | 9.3 |
| 0 8 3 | 2.4229 | 37.08 | 2 | 1891.4 | 9.5 |
| 0 8 2 | 2.4129 | 37.23 | 2 | 1088.5 | 3.1 |
| 2 2 −4 | 2.4060 | 37.34 | 2 | 798.3 | 1.7 |
| 2 2 7 | 2.4003 | 37.44 | 2 | 1833.5 | 8.7 |
| 1 7 8 | 2.3970 | 37.49 | 2 | 1803.6 | 8.4 |
| 1 7 −2 | 2.3526 | 38.23 | 2 | 1880.6 | 8.8 |
| 0 0 20 | 2.2883 | 39.34 | 2 | 2657.3 | 16.4 |
| −2 2 9 | 2.2634 | 39.79 | 2 | 1404.4 | 4.5 |
| −2 2 10 | 2.2155 | 40.69 | 2 | 1392.3 | 4.2 |
| 0 8 13 | 2.1887 | 41.21 | 2 | 2266.2 | 10.8 |
| 2 −2 10 | 2.1588 | 41.81 | 2 | 1103.6 | 2.5 |
| 2 −2 11 | 2.1075 | 42.88 | 2 | 1438.3 | 4.0 |
| 0 8 −7 | 2.0969 | 43.11 | 2 | 1943.4 | 7.2 |
| 2 6 3 | 2.0361 | 44.46 | 2 | 1622.0 | 4.7 |
| 1 3 −18 | 2.0175 | 44.89 | 2 | 1198.9 | 2.5 |
| −2 6 6 | 1.9827 | 45.72 | 2 | 1554.2 | 4.0 |
| 1 3 22 | 1.9729 | 45.96 | 2 | 1563.2 | 4.0 |
| 2 2 −13 | 1.9687 | 46.07 | 2 | 1658.3 | 4.5 |
| −1 9 7 | 1.9658 | 46.14 | 2 | 1326.7 | 2.9 |
| −1 9 8 | 1.9541 | 46.43 | 2 | 1166.8 | 2.2 |
| 1 7 18 | 1.9503 | 46.53 | 2 | 1504.3 | 3.6 |
| 1 3 −19 | 1.9427 | 46.72 | 2 | 1418.0 | 3.2 |
| 2 −6 4 | 1.9272 | 47.12 | 2 | 1466.9 | 3.3 |
| −1 5 21 | 1.9149 | 47.44 | 2 | 1370.2 | 2.9 |
| 2 2 17 | 1.9084 | 47.61 | 2 | 1516.2 | 3.5 |
| 1 −9 3 | 1.8885 | 48.14 | 2 | 1400.4 | 2.9 |
| 1 7 −12 | 1.8805 | 48.36 | 2 | 1311.0 | 2.5 |
| 2 6 13 | 1.8731 | 48.57 | 2 | 1425.0 | 2.9 |
| 2 6 −7 | 1.8478 | 49.27 | 2 | 1579.4 | 3.5 |
| 0 4 26 | 1.7741 | 51.47 | 2 | 1077.7 | 1.5 |
| 1 −5 19 | 1.7640 | 51.78 | 2 | 1742.7 | 3.8 |
| −1 1 25 | 1.7356 | 52.70 | 2 | 1407.8 | 2.4 |
| −2 6 16 | 1.7277 | 52.96 | 2 | 1427.4 | 2.4 |
| 3 1 2 | 1.7197 | 53.22 | 2 | 1357.3 | 2.2 |
| 0 4 27 | 1.7121 | 53.48 | 2 | 1337.0 | 2.1 |
| −2 2 20 | 1.7111 | 53.51 | 2 | 1320.8 | 2.0 |
| 0 8 23 | 1.7084 | 53.60 | 2 | 1598.5 | 3.0 |
| −1 9 18 | 1.7017 | 53.83 | 2 | 1201.3 | 1.7 |
| 1 11 4 | 1.6750 | 54.76 | 2 | 1351.6 | 2.0 |
| 0 4 −24 | 1.6553 | 55.47 | 2 | 1663.3 | 3.0 |
| −3 3 4 | 1.6495 | 55.68 | 2 | 1179.3 | 1.5 |
| 3 1 −8 | 1.6273 | 56.51 | 2 | 1455.1 | 2.2 |
| 0 12 9 | 1.6082 | 57.24 | 2 | 1746.5 | 3.0 |
| 0 12 −1 | 1.5705 | 58.74 | 2 | 1255.8 | 1.5 |
| 1 11 −6 | 1.5426 | 59.91 | 2 | 1371.8 | 1.7 |
| 0 0 30 | 1.5255 | 60.65 | 2 | 1327.5 | 1.5 |
| 2 6 −17 | 1.5075 | 61.46 | 2 | 1329.3 | 1.5 |

### Limits

As a test, six supercells were drawn from the harmonic phonons' own distribution of displacements, with zero-point motion. This is the rms force that the harmonic constants miss in them, as a share of the whole, at the first of 100, 300 and 600 K where it passes 40%. A large share need not shift an element's mean frequency much.

| T (K) | All atoms of S5 | Hg | Fr |
| --- | --- | --- | --- |
| 100 | 52% | 56% | 51% |

Texture, absorption, anomalous scattering and diffuse scattering are left out. The peaks' angles have no error bar, since PET-MAD's relaxed structure is too far from DFT's for their lines to be compared. No thermal expansion could be calculated for S5, so its cell is the static one, and a warm sample's lines would shift. For these phonons DFT's structure of S5 was relaxed afresh in PET-MAD, which changed it by 11.3% in volume and up to 0.65 Å in an atom's place. Only the thermal motion and expansion come from the result, which can differ from the search's structure too. With the force constants interpolated between the supercell's own wave vectors, S5 has imaginary modes down to 0.18i THz, which are left out of any sum that meets them. At q = (−1/3, −1/12, −1/4) in the conventional cell's reciprocal axes, interpolation gives 0.17i THz, and a supercell that holds that wave vector gives 0.44 THz. So that mode is an artefact of the interpolation. In S5 52% of the rms force at 100 K isn't harmonic, so its values at that temperature and above are rough. No neutron scattering length is tabulated for Fr in pymatgen, so there is no neutron pattern.

## Local structure and the atoms' vibrations of polymorph S5

The potential here is PET-MAD (pet-mad-s v1.6.0), an open one that learned r²SCAN and covers these elements. It has no spin–orbit coupling, and no bar covers that. Fr is given a mass of 223.02, and the heat and damage of radioactive decay are left out.

Total scattering and X-ray absorption fine structure see distances between atoms, blurred by vibration. Neighbours tend to move together, so the blur is less than their separate motions would give. For two atoms joined by the unit vector d, the mean square relative displacement is σ² = d·U₁·d + d·U₂·d − 2⟨(d·u₁)(d·u₂)⟩, where U is an atom's own mean square displacement and the last term is summed over all the phonons with their phases.

### Polymorph S5

The phonons are PET-MAD's, from a supercell of 192 atoms and a mesh of 22×6×2 wave vectors. Distances are those of its static structure, with no thermal expansion.

#### Near contacts

Each row is a set of contacts that symmetry makes equal, in the first shell of its two elements. Two elements are listed if their shortest distance is within 1.25 times the larger of their nearest-neighbour distances. A shell ends at the widest gap in their distances that begins within 1.35 times the shortest. σ² is in Å². The last column is the share of the two atoms' separate motion at 300 K that their moving together removes.

| Pair | Length (Å) | In the primitive cell | σ² at 20 K | σ² at 100 K | σ² at 200 K | σ² at 300 K | σ² at 450 K | σ² at 600 K | Correlation |
| --- | --- | --- | --- | --- | --- | --- | --- | --- | --- |
| Hg–Hg | 3.003 | 1 | 0.0034 | 0.0095 | 0.0185 | 0.0275 | 0.0412 | 0.0549 | 70% |
| Hg–Hg | 3.044 | 1 | 0.0041 | 0.0124 | 0.0242 | 0.0361 | 0.0541 | 0.0720 | 67% |
| Hg–Hg | 3.054 | 1 | 0.0040 | 0.0122 | 0.0238 | 0.0355 | 0.0532 | 0.0708 | 61% |
| Hg–Hg | 3.058 | 1 | 0.0041 | 0.0123 | 0.0240 | 0.0358 | 0.0536 | 0.0713 | 61% |
| Hg–Hg | 3.069 | 1 | 0.0042 | 0.0128 | 0.0250 | 0.0374 | 0.0560 | 0.0746 | 56% |
| Hg–Hg | 3.077 | 1 | 0.0045 | 0.0143 | 0.0280 | 0.0419 | 0.0627 | 0.0835 | 57% |
| Hg–Hg | 3.083 | 1 | 0.0044 | 0.0141 | 0.0275 | 0.0411 | 0.0615 | 0.0820 | 60% |
| Hg–Hg | 3.114 | 1 | 0.0050 | 0.0167 | 0.0329 | 0.0491 | 0.0736 | 0.0981 | 47% |
| Hg–Hg | 3.326 | 1 | 0.0135 | 0.0583 | 0.1161 | 0.1740 | 0.2608 | 0.3477 | −8% |
| Hg–Hg | 3.334 | 1 | 0.0137 | 0.0595 | 0.1185 | 0.1775 | 0.2662 | 0.3548 | −12% |
| Hg–Hg | 3.712 | 1 | 0.0161 | 0.0713 | 0.1421 | 0.2129 | 0.3193 | 0.4256 | −19% |
| Hg–Hg | 3.773 | 1 | 0.0165 | 0.0735 | 0.1464 | 0.2194 | 0.3290 | 0.4386 | −20% |
| Fr–Hg | 3.841 | 1 | 0.0042 | 0.0131 | 0.0257 | 0.0383 | 0.0574 | 0.0764 | 47% |
| Fr–Hg | 3.862 | 1 | 0.0045 | 0.0146 | 0.0286 | 0.0427 | 0.0639 | 0.0852 | 50% |
| Fr–Hg | 3.863 | 1 | 0.0045 | 0.0145 | 0.0284 | 0.0424 | 0.0635 | 0.0846 | 52% |
| Fr–Hg | 3.864 | 1 | 0.0052 | 0.0178 | 0.0349 | 0.0522 | 0.0783 | 0.1043 | 54% |
| Fr–Hg | 3.867 | 1 | 0.0046 | 0.0151 | 0.0297 | 0.0444 | 0.0665 | 0.0887 | 51% |
| Fr–Hg | 3.874 | 1 | 0.0044 | 0.0141 | 0.0276 | 0.0412 | 0.0616 | 0.0821 | 45% |
| Fr–Hg | 3.876 | 1 | 0.0044 | 0.0140 | 0.0275 | 0.0411 | 0.0616 | 0.0821 | 48% |
| Fr–Hg | 3.876 | 1 | 0.0046 | 0.0150 | 0.0295 | 0.0441 | 0.0660 | 0.0879 | 49% |
| Fr–Hg | 3.883 | 1 | 0.0045 | 0.0148 | 0.0290 | 0.0433 | 0.0649 | 0.0864 | 51% |
| Fr–Hg | 3.891 | 1 | 0.0046 | 0.0153 | 0.0300 | 0.0449 | 0.0672 | 0.0895 | 46% |
| Fr–Hg | 3.891 | 1 | 0.0047 | 0.0156 | 0.0305 | 0.0456 | 0.0684 | 0.0911 | 48% |
| Fr–Hg | 3.895 | 1 | 0.0051 | 0.0175 | 0.0345 | 0.0515 | 0.0772 | 0.1028 | 46% |
| Fr–Hg | 3.897 | 1 | 0.0049 | 0.0166 | 0.0326 | 0.0487 | 0.0729 | 0.0972 | 48% |
| Fr–Hg | 3.897 | 1 | 0.0047 | 0.0156 | 0.0306 | 0.0457 | 0.0685 | 0.0913 | 46% |
| Fr–Hg | 3.898 | 1 | 0.0053 | 0.0183 | 0.0361 | 0.0540 | 0.0809 | 0.1078 | 53% |
| Fr–Hg | 3.909 | 1 | 0.0045 | 0.0146 | 0.0287 | 0.0429 | 0.0643 | 0.0856 | 49% |
| Fr–Hg | 3.930 | 1 | 0.0051 | 0.0177 | 0.0348 | 0.0520 | 0.0779 | 0.1039 | 48% |
| Fr–Hg | 3.934 | 1 | 0.0054 | 0.0189 | 0.0372 | 0.0556 | 0.0834 | 0.1111 | 45% |
| Fr–Hg | 3.934 | 1 | 0.0051 | 0.0173 | 0.0341 | 0.0510 | 0.0763 | 0.1017 | 46% |
| Fr–Hg | 3.937 | 1 | 0.0053 | 0.0187 | 0.0368 | 0.0551 | 0.0825 | 0.1099 | 47% |
| Fr–Hg | 3.938 | 1 | 0.0055 | 0.0195 | 0.0384 | 0.0574 | 0.0860 | 0.1147 | 48% |
| Fr–Hg | 3.939 | 1 | 0.0052 | 0.0178 | 0.0351 | 0.0524 | 0.0785 | 0.1047 | 43% |
| Fr–Hg | 3.945 | 1 | 0.0052 | 0.0182 | 0.0359 | 0.0537 | 0.0805 | 0.1072 | 41% |
| Fr–Hg | 3.948 | 1 | 0.0056 | 0.0202 | 0.0399 | 0.0597 | 0.0895 | 0.1192 | 42% |
| Fr–Hg | 3.949 | 1 | 0.0055 | 0.0195 | 0.0385 | 0.0575 | 0.0862 | 0.1149 | 47% |
| Fr–Hg | 3.953 | 1 | 0.0055 | 0.0195 | 0.0385 | 0.0576 | 0.0863 | 0.1150 | 42% |
| Fr–Hg | 3.954 | 1 | 0.0050 | 0.0169 | 0.0333 | 0.0498 | 0.0746 | 0.0994 | 45% |
| Fr–Hg | 3.959 | 1 | 0.0068 | 0.0257 | 0.0507 | 0.0759 | 0.1138 | 0.1517 | 45% |
| Fr–Hg | 3.959 | 1 | 0.0059 | 0.0213 | 0.0421 | 0.0629 | 0.0943 | 0.1256 | 46% |
| Fr–Hg | 3.959 | 1 | 0.0055 | 0.0196 | 0.0386 | 0.0577 | 0.0865 | 0.1153 | 41% |
| Fr–Hg | 3.962 | 1 | 0.0047 | 0.0158 | 0.0311 | 0.0465 | 0.0697 | 0.0929 | 46% |
| Fr–Hg | 3.967 | 1 | 0.0051 | 0.0175 | 0.0344 | 0.0515 | 0.0771 | 0.1028 | 41% |
| Fr–Hg | 3.975 | 1 | 0.0051 | 0.0176 | 0.0346 | 0.0517 | 0.0774 | 0.1032 | 45% |
| Fr–Hg | 3.980 | 1 | 0.0055 | 0.0196 | 0.0386 | 0.0577 | 0.0865 | 0.1152 | 42% |
| Fr–Hg | 3.982 | 1 | 0.0049 | 0.0165 | 0.0323 | 0.0483 | 0.0724 | 0.0965 | 44% |
| Fr–Hg | 3.983 | 1 | 0.0062 | 0.0226 | 0.0447 | 0.0669 | 0.1002 | 0.1336 | 45% |
| Fr–Hg | 4.003 | 1 | 0.0052 | 0.0179 | 0.0352 | 0.0527 | 0.0789 | 0.1052 | 43% |
| Fr–Hg | 4.009 | 1 | 0.0068 | 0.0260 | 0.0514 | 0.0770 | 0.1154 | 0.1538 | 35% |
| Fr–Hg | 4.015 | 1 | 0.0062 | 0.0227 | 0.0449 | 0.0672 | 0.1007 | 0.1342 | 44% |
| Fr–Hg | 4.022 | 1 | 0.0053 | 0.0183 | 0.0361 | 0.0540 | 0.0809 | 0.1078 | 39% |
| Fr–Hg | 4.037 | 1 | 0.0063 | 0.0233 | 0.0461 | 0.0690 | 0.1033 | 0.1377 | 36% |
| Fr–Hg | 4.040 | 1 | 0.0065 | 0.0244 | 0.0482 | 0.0721 | 0.1081 | 0.1441 | 33% |
| Fr–Hg | 4.041 | 1 | 0.0062 | 0.0230 | 0.0454 | 0.0680 | 0.1019 | 0.1358 | 42% |
| Fr–Hg | 4.045 | 1 | 0.0072 | 0.0277 | 0.0548 | 0.0820 | 0.1228 | 0.1637 | 38% |
| Fr–Hg | 4.064 | 1 | 0.0072 | 0.0277 | 0.0547 | 0.0820 | 0.1228 | 0.1637 | 35% |
| Fr–Hg | 4.065 | 1 | 0.0059 | 0.0217 | 0.0429 | 0.0642 | 0.0961 | 0.1281 | 31% |
| Fr–Hg | 4.146 | 1 | 0.0066 | 0.0248 | 0.0490 | 0.0733 | 0.1098 | 0.1464 | 37% |
| Fr–Hg | 4.185 | 1 | 0.0068 | 0.0259 | 0.0513 | 0.0768 | 0.1151 | 0.1534 | 36% |
| Fr–Fr | 4.528 | 1 | 0.0042 | 0.0137 | 0.0269 | 0.0402 | 0.0602 | 0.0802 | 35% |
| Fr–Fr | 4.545 | 1 | 0.0044 | 0.0150 | 0.0294 | 0.0439 | 0.0658 | 0.0877 | 35% |
| Fr–Fr | 4.606 | 1 | 0.0047 | 0.0164 | 0.0322 | 0.0482 | 0.0721 | 0.0961 | 26% |
| Fr–Fr | 4.629 | 1 | 0.0047 | 0.0161 | 0.0316 | 0.0472 | 0.0708 | 0.0943 | 27% |

Where a shell is narrow, a measurement sees its thermal σ² and the static variance of its lengths added together. By kind, and split at any gap of over 0.2 Å, these are:

| Pair | Contacts in the primitive cell | Mean length (Å) | Static variance (Å²) | Thermal σ² at 20 K (Å²) | At 300 K | Range of lengths (Å) | Range of σ² at 300 K |
| --- | --- | --- | --- | --- | --- | --- | --- |
| Hg–Hg from 3.00 Å | 8 | 3.063 | 0.0009 | 0.0042 | 0.0381 | 3.003 to 3.114 | 0.0275 to 0.0491 |
| Hg–Hg from 3.33 Å | 2 | 3.330 | 0.0000 | 0.0136 | 0.1757 | 3.326 to 3.334 | 0.1740 to 0.1775 |
| Hg–Hg from 3.71 Å | 2 | 3.743 | 0.0009 | 0.0163 | 0.2162 | 3.712 to 3.773 | 0.2129 to 0.2194 |
| Fr–Hg | 48 | 3.955 | 0.0053 | 0.0054 | 0.0559 | 3.841 to 4.185 | 0.0383 to 0.0820 |
| Fr–Fr | 4 | 4.577 | 0.0017 | 0.0045 | 0.0449 | 4.528 to 4.629 | 0.0402 to 0.0482 |

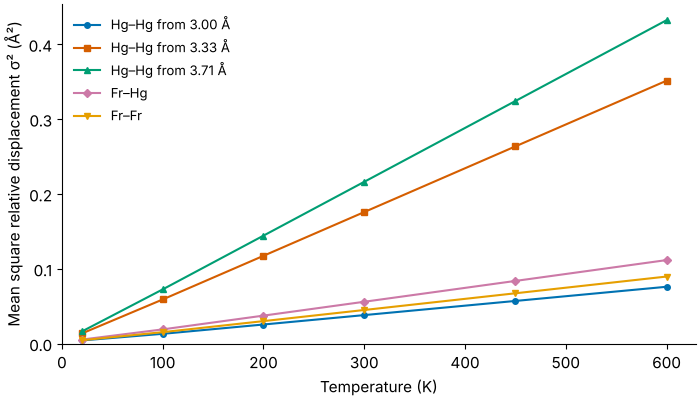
The mean σ² of each kind of near contact in S5. A stiff bond has a small value that rises slowly.

#### Pair distribution

Every pair within 13.5 Å adds a Gaussian of variance σ² at its distance. With ρᵢⱼ(r) the pairs of two elements per Å and per atom, each counted from both of its atoms, ρ the atoms per Å³ and w an element's weight, G(r) = Σ wᵢ·wⱼ·ρᵢⱼ(r)/(⟨w⟩²·r) − 4πr·ρ. Here ρ = 1/106.635. For X-rays w is taken as the atomic number. At 300 K, in 1/Å²:

| r (Å) | X-rays |
| --- | --- |
| 1.20 | −0.14 |
| 1.30 | −0.15 |
| 1.40 | −0.16 |
| 1.50 | −0.18 |
| 1.60 | −0.19 |
| 1.70 | −0.20 |
| 1.80 | −0.21 |
| 1.90 | −0.22 |
| 2.00 | −0.24 |
| 2.10 | −0.25 |
| 2.20 | −0.26 |
| 2.30 | −0.27 |
| 2.40 | −0.28 |
| 2.50 | −0.29 |
| 2.60 | −0.29 |
| 2.70 | −0.27 |
| 2.80 | −0.23 |
| 2.90 | −0.18 |
| 3.00 | −0.14 |
| 3.10 | −0.15 |
| 3.20 | −0.20 |
| 3.30 | −0.25 |
| 3.40 | −0.26 |
| 3.50 | −0.21 |
| 3.60 | −0.08 |
| 3.70 | 0.10 |
| 3.80 | 0.27 |
| 3.90 | 0.35 |
| 4.00 | 0.30 |
| 4.10 | 0.14 |
| 4.20 | −0.05 |
| 4.30 | −0.21 |
| 4.40 | −0.31 |
| 4.50 | −0.36 |
| 4.60 | −0.37 |
| 4.70 | −0.34 |
| 4.80 | −0.27 |
| 4.90 | −0.13 |
| 5.00 | 0.05 |
| 5.10 | 0.26 |
| 5.20 | 0.45 |
| 5.30 | 0.61 |
| 5.40 | 0.74 |
| 5.50 | 0.81 |
| 5.60 | 0.82 |
| 5.70 | 0.73 |
| 5.80 | 0.55 |
| 5.90 | 0.34 |
| 6.00 | 0.19 |
| 6.10 | 0.20 |
| 6.20 | 0.47 |
| 6.30 | 0.86 |
| 6.40 | 1.02 |
| 6.50 | 0.76 |
| 6.60 | 0.31 |
| 6.70 | −0.03 |
| 6.80 | −0.20 |
| 6.90 | −0.28 |
| 7.00 | −0.33 |
| 7.10 | −0.36 |
| 7.20 | −0.39 |
| 7.30 | −0.43 |
| 7.40 | −0.47 |
| 7.50 | −0.52 |
| 7.60 | −0.57 |
| 7.70 | −0.60 |
| 7.80 | −0.62 |
| 7.90 | −0.60 |
| 8.00 | −0.55 |

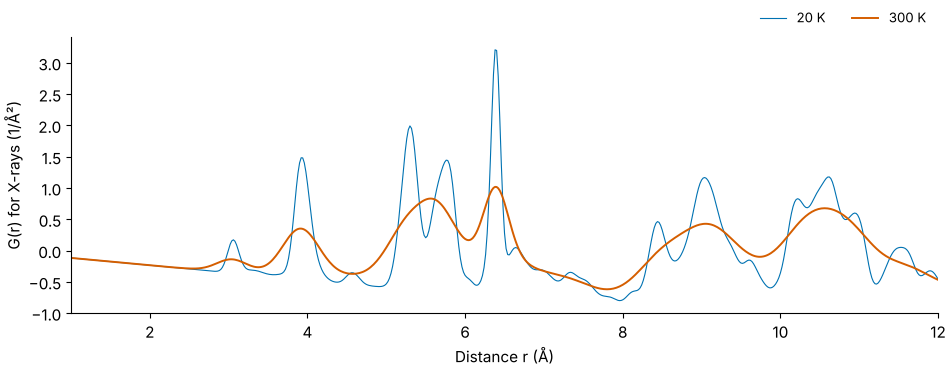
The reduced pair distribution function of S5 at 20 and 300 K, weighted for X-rays. The peaks' widths come from harmonic vibration alone, with no instrument's blur.

#### Kinetic energies and isotopes

An atom's kinetic energy K is half of its share of every mode's energy, and its mean force constant is its mass times its mean square angular frequency. K exceeds the classical 3kT/2 by an amount that, when hot, goes as the force constant over the mass, so among one element's sites the stiffest draws the heavy isotopes most. Modes too soft to count elsewhere are given their classical energy here. For a nominal isotope one unit heavier than the element's mean mass m, whether or not it has one, ln β = (K/kT − 3/2)/(m + 1), to first order in the mass. For the first site below at 300 K that is (38.881/25.852 − 1.5)/(200.59 + 1) = 0.02×10⁻³. Between two phases at equilibrium the difference of their 1000 ln β is the vibrational part of the fractionation, per thousand. In the heaviest elements the nucleus's size matters more.

| Element | Atoms | Nearest neighbour (Å) | K at 20 K (meV) | K at 300 K | K at 600 K | Force constant (N/m) | 1000 ln β at 300 K | At 600 K |
| --- | --- | --- | --- | --- | --- | --- | --- | --- |
| Hg | 1 | 3.003 | 3.906 | 38.881 | 77.608 | 16 | 0.02 | 0.00 |
| Hg | 1 | 3.003 | 3.916 | 38.882 | 77.608 | 17 | 0.02 | 0.00 |
| Hg | 1 | 3.054 | 3.921 | 38.881 | 77.607 | 16 | 0.02 | 0.00 |
| Hg | 1 | 3.054 | 3.915 | 38.880 | 77.607 | 16 | 0.02 | 0.00 |
| Hg | 1 | 3.069 | 3.930 | 38.881 | 77.607 | 16 | 0.02 | 0.00 |
| Hg | 1 | 3.069 | 3.929 | 38.881 | 77.607 | 16 | 0.02 | 0.00 |
| Hg | 1 | 3.058 | 3.892 | 38.878 | 77.606 | 16 | 0.02 | 0.00 |
| Hg | 1 | 3.058 | 3.887 | 38.878 | 77.606 | 16 | 0.02 | 0.00 |
| Fr | 1 | 5.240 | 4.494 | 38.936 | 77.635 | 28 | 0.03 | 0.01 |
| Fr | 1 | 5.196 | 4.381 | 38.925 | 77.630 | 26 | 0.03 | 0.01 |
| Fr | 1 | 5.214 | 4.355 | 38.923 | 77.629 | 26 | 0.03 | 0.01 |
| Fr | 1 | 5.214 | 4.480 | 38.934 | 77.634 | 28 | 0.03 | 0.01 |
| Fr | 1 | 5.219 | 4.399 | 38.927 | 77.631 | 26 | 0.03 | 0.01 |
| Fr | 1 | 5.222 | 4.362 | 38.923 | 77.629 | 26 | 0.03 | 0.01 |
| Fr | 1 | 5.220 | 4.406 | 38.927 | 77.631 | 26 | 0.03 | 0.01 |
| Fr | 1 | 5.216 | 4.405 | 38.927 | 77.631 | 26 | 0.03 | 0.01 |
| Fr | 1 | 5.207 | 4.528 | 38.938 | 77.636 | 28 | 0.03 | 0.01 |
| Fr | 1 | 5.207 | 4.381 | 38.925 | 77.630 | 26 | 0.03 | 0.01 |
| Fr | 1 | 5.165 | 4.490 | 38.935 | 77.635 | 28 | 0.03 | 0.01 |
| Fr | 1 | 5.165 | 4.459 | 38.935 | 77.635 | 28 | 0.03 | 0.01 |
| Fr | 1 | 5.171 | 4.826 | 38.969 | 77.652 | 34 | 0.03 | 0.01 |
| Fr | 1 | 5.261 | 4.260 | 38.916 | 77.625 | 24 | 0.02 | 0.01 |
| Fr | 1 | 3.863 | 4.207 | 38.906 | 77.620 | 23 | 0.02 | 0.01 |
| Fr | 1 | 3.897 | 4.090 | 38.896 | 77.615 | 21 | 0.02 | 0.01 |
| Fr | 1 | 3.937 | 4.139 | 38.901 | 77.617 | 22 | 0.02 | 0.01 |
| Fr | 1 | 3.841 | 4.277 | 38.911 | 77.623 | 24 | 0.02 | 0.01 |
| Fr | 1 | 5.157 | 4.469 | 38.935 | 77.634 | 28 | 0.03 | 0.01 |
| Fr | 1 | 5.157 | 4.541 | 38.943 | 77.638 | 29 | 0.03 | 0.01 |
| Fr | 1 | 5.196 | 4.311 | 38.919 | 77.626 | 25 | 0.02 | 0.01 |
| Fr | 1 | 5.212 | 4.413 | 38.928 | 77.631 | 27 | 0.03 | 0.01 |
| Fr | 1 | 5.229 | 4.515 | 38.937 | 77.636 | 28 | 0.03 | 0.01 |
| Fr | 1 | 5.232 | 4.357 | 38.923 | 77.629 | 26 | 0.03 | 0.01 |
| Fr | 1 | 5.228 | 4.456 | 38.931 | 77.633 | 27 | 0.03 | 0.01 |
| Fr | 1 | 5.219 | 4.468 | 38.933 | 77.633 | 27 | 0.03 | 0.01 |
| Fr | 1 | 5.216 | 4.447 | 38.931 | 77.632 | 27 | 0.03 | 0.01 |
| Fr | 1 | 5.227 | 4.427 | 38.929 | 77.632 | 27 | 0.03 | 0.01 |
| Fr | 1 | 5.216 | 4.406 | 38.928 | 77.631 | 27 | 0.03 | 0.01 |
| Fr | 1 | 5.229 | 4.376 | 38.924 | 77.629 | 26 | 0.03 | 0.01 |
| Fr | 1 | 5.214 | 4.261 | 38.914 | 77.624 | 24 | 0.02 | 0.01 |
| Fr | 1 | 5.214 | 4.363 | 38.925 | 77.630 | 26 | 0.03 | 0.01 |
| Fr | 1 | 5.212 | 4.666 | 38.953 | 77.644 | 31 | 0.03 | 0.01 |
| Fr | 1 | 5.171 | 4.173 | 38.910 | 77.622 | 23 | 0.02 | 0.01 |
| Fr | 1 | 3.895 | 4.253 | 38.910 | 77.622 | 23 | 0.02 | 0.01 |
| Fr | 1 | 3.874 | 4.498 | 38.932 | 77.633 | 27 | 0.03 | 0.01 |
| Fr | 1 | 3.862 | 4.155 | 38.901 | 77.618 | 22 | 0.02 | 0.01 |
| Fr | 1 | 3.934 | 3.998 | 38.888 | 77.611 | 19 | 0.02 | 0.00 |
| Fr | 1 | 5.255 | 4.636 | 38.950 | 77.642 | 30 | 0.03 | 0.01 |
| Fr | 1 | 5.169 | 4.396 | 38.928 | 77.631 | 27 | 0.03 | 0.01 |

### Limits

As a test, six supercells were drawn from the harmonic phonons' own distribution of displacements, with zero-point motion. This is the rms force that the harmonic constants miss in them, as a share of the whole, at the first of 100, 300 and 600 K where it passes 40%. A large share need not shift an element's mean frequency much.

| T (K) | All atoms of S5 | Hg | Fr |
| --- | --- | --- | --- |
| 100 | 52% | 56% | 51% |

The motion is harmonic, so the peaks are symmetric. These values have no error bar of their own. For these phonons DFT's structure of S5 was relaxed afresh in PET-MAD, which changed it by 11.3% in volume and up to 0.65 Å in an atom's place. The phonons are those of the result, which can differ from the search's structure too. With the force constants interpolated between the supercell's own wave vectors, S5 has imaginary modes down to 0.18i THz, which are left out of any sum that meets them. At q = (−1/3, −1/12, −1/4) in the conventional cell's reciprocal axes, interpolation gives 0.17i THz, and a supercell that holds that wave vector gives 0.44 THz. So that mode is an artefact of the interpolation. In S5 52% of the rms force at 100 K isn't harmonic, so its values at that temperature and above are rough. The list of Fr–Fr contacts stops at a gap after 4.629 Å. The next, at 5.157 Å, is still a close one, so the count doesn't give the coordination number. No neutron scattering length is tabulated for Fr in pymatgen, so no G(r) is given for neutrons.
